# Simulated properties of TiMn2Se4O2, polymorph S9

The nominal charges in TiMn2Se4O2 are Ti +4, Mn +4, Se -2 and O -2. A structure search gave the polymorphs and their orderings their names. “The learned potential” is the interatomic potential of that search. Our DFT code, like VASP, is a plane-wave DFT code. r²SCAN+EpsX is a hybrid whose share of exact exchange is set by the crystal's calculated ε∞. These logs supplement a report on the compound, whose other calculations supply the inputs that aren't derived here.

S9, an ordered state, as partly relaxed in r²SCAN+rVV10 with no U, in fractional coordinates:
P-1; a 5.288, b 10.336, c 13.191, α 107.2, β 93.8, γ 94.5
Ti 2i 0.140 0.248 0.206
Ti 2i 0.344 0.729 0.711
Mn 2i 0.226 0.540 0.902
Mn 2i 0.483 0.924 0.111
Mn 2i 0.047 0.149 0.449
Mn 2i 0.634 0.425 0.609
Se 2i 0.847 0.062 0.047
Se 2i 0.008 0.116 0.644
Se 2i 0.662 0.701 0.971
Se 2i 0.450 0.130 0.704
Se 2i 0.109 0.465 0.569
Se 2i 0.035 0.675 0.081
Se 2i 0.551 0.203 0.458
Se 2i 0.455 0.629 0.218
O 2i 0.147 0.654 0.805
O 2i 0.566 0.866 0.804
O 2i 0.969 0.190 0.304
O 2i 0.376 0.380 0.297
Ti has 5 or 6 Se/O at 1.84–2.78 Å; Mn has 5 or 6 Se/O at 2.03–3.16 Å (uncounted ones from 3.22); Ti–Ti contacts of 2.84–2.85 Å; Se–Se contacts of 2.32–2.45 Å.
By those neighbours, the Ti polyhedra share edges with one another and form chains; the Mn polyhedra share corners and edges with one another and form a three-dimensional network. All the bonds between cations and anions together form a three-dimensional network.

A calculation below may use another cell or other axes, or relax the structure again.

## Magnetism of TiMn2Se4O2, polymorph S9

These runs look for the magnetic ground state. They fix a Hubbard U, try several fillings of the open shells, and go on to compare spin orders where there are any to compare.

Starting structure, polymorph S9, from a relaxation in r²SCAN+rVV10 that didn't meet its tolerances
atoms  volume (Å³ an atom)
36     18.983

Our DFT code, linear response in r²SCAN+U, polymorph S9, in a first state, with U in = Mn 4.0 eV, cell repeated 2×1×1
Crystal: 72 atoms, lattice volume = 1366.756 Å³
Mn (atom 12 and its equivalents): n₀ = 5.2083, χ₀ = -0.0693 eV⁻¹, χ = -0.0558 eV⁻¹, U = 3.490 eV
Mn (atom 13 and its equivalents): n₀ = 5.1922, χ₀ = -0.0631 eV⁻¹, χ = -0.0524 eV⁻¹, U = 3.234 eV
Mn (atom 16 and its equivalents): n₀ = 5.1990, χ₀ = -0.0628 eV⁻¹, χ = -0.0518 eV⁻¹, U = 3.375 eV
Mn (atom 17 and its equivalents): n₀ = 5.2079, χ₀ = -0.0696 eV⁻¹, χ = -0.0554 eV⁻¹, U = 3.684 eV

Our DFT code, linear response in r²SCAN+U, polymorph S9, in the lowest state of the search below, with U in = Mn 3.45 eV, cell repeated 2×1×1
Crystal: 72 atoms, lattice volume = 1366.756 Å³
Mn (atom 12 and its equivalents): n₀ = 5.2203, χ₀ = -0.0760 eV⁻¹, χ = -0.0598 eV⁻¹, U = 3.565 eV
Mn (atom 13 and its equivalents): n₀ = 5.2040, χ₀ = -0.0693 eV⁻¹, χ = -0.0564 eV⁻¹, U = 3.315 eV
Mn (atom 14 and its equivalents): n₀ = 5.2040, χ₀ = -0.0693 eV⁻¹, χ = -0.0564 eV⁻¹, U = 3.315 eV
Mn (atom 15 and its equivalents): n₀ = 5.2203, χ₀ = -0.0760 eV⁻¹, χ = -0.0598 eV⁻¹, U = 3.565 eV
Mn (atom 16 and its equivalents): n₀ = 5.2102, χ₀ = -0.0687 eV⁻¹, χ = -0.0555 eV⁻¹, U = 3.460 eV
Mn (atom 17 and its equivalents): n₀ = 5.2192, χ₀ = -0.0763 eV⁻¹, χ = -0.0593 eV⁻¹, U = 3.760 eV
Mn (atom 18 and its equivalents): n₀ = 5.2192, χ₀ = -0.0763 eV⁻¹, χ = -0.0593 eV⁻¹, U = 3.760 eV
Mn (atom 19 and its equivalents): n₀ = 5.2102, χ₀ = -0.0687 eV⁻¹, χ = -0.0555 eV⁻¹, U = 3.460 eV

U by element, polymorph S9. The U used comes from the state before the last search, as the mean over that element's sites, and the last column is how far it moves when recalculated in that search's lowest state
element  U used (eV)  from             change (eV)
Mn       3.45         linear response  0.07

Occupation-matrix control in r²SCAN+U, polymorph S9, Mn with 3 electrons: 12 of 12 starts converged, and the lowest 10 end within 1 meV an ion of each other
above lowest (eV an ion)  gap (eV)  moments (μB)
0.0000                    0.72      Mn |m| 4.05 to 4.23

Our DFT code, U-ramping in r²SCAN+U, polymorph S9 (some columns)
ramp step   1: up U = 0.0000 eV  F+E_penalty+E_count = -133476.60686673 eV  (n_scf = 26, accepted)
ramp step   2: up U = 0.2500 eV  F+E_penalty+E_count = -133476.22506482 eV  (n_scf = 12, accepted)
ramp step   3: up U = 0.5000 eV  F+E_penalty+E_count = -133475.85429629 eV  (n_scf = 12, accepted)
ramp step   4: up U = 1.0000 eV  F+E_penalty+E_count = -133475.14406261 eV  (n_scf = 13, accepted)
ramp step   5: up U = 1.5000 eV  F+E_penalty+E_count = -133474.47286761 eV  (n_scf = 12, accepted)
ramp step   6: up U = 2.2500 eV  F+E_penalty+E_count = -133473.53304054 eV  (n_scf = 13, accepted)
ramp step   7: up U = 3.0000 eV  F+E_penalty+E_count = -133472.66618405 eV  (n_scf = 13, accepted)
ramp step   8: up U = 3.4500 eV  F+E_penalty+E_count = -133472.17805512 eV  (n_scf = 12, accepted)

The routes to the ground state at that U, polymorph S9. Each is named for its start, which the run is free to leave. The fillings tried have the nominal charge's count of electrons, or one within an electron of it. Where none of them beat the state that the search began with, an element's lowest filling is that state's
route                          E (eV)         gap (eV)  moments (μB)
lowest of all                  -133472.25547  0.906     Mn +4.05,+4.22,-4.21,+4.05,-4.14,+4.04,-4.03,+4.15
each element's lowest filling  -133472.17805  0.725     Mn +4.06,+4.23,+4.23,+4.06,+4.15,+4.05,+4.05,+4.15
Our code's search              -133472.25547  0.906     Mn +4.05,+4.22,-4.21,+4.05,-4.14,+4.04,-4.03,+4.15
U-ramping                      -133472.17806  0.724     Mn +4.06,+4.23,+4.23,+4.06,+4.15,+4.05,+4.05,+4.15

The state that goes on, after relaxation of the cell and atoms in r²SCAN+U+D4, polymorph S9
state      atoms  volume (Å³ an atom)  space group  E (eV)         gap (eV)  moments (μB)
filling 1  36     19.542               P-1          -133476.66505  0.897     Mn +4.14,+4.31,+4.31,+4.14,+4.22,+4.13,+4.13,+4.22

The primitive cell to which the supercells and wavevectors below refer, and its spins, polymorph S9
a =   5.3117  -0.0084  -0.0152  (Å; length 5.312)
b =  -0.8126  10.4573  -0.0193  (Å; length 10.489)
c =  -0.9039  -4.0779  12.6782  (Å; length 13.349)
element  fractional position   moment (μB)
Mn       0.2246 0.5386 0.9013  +4.14
Mn       0.4821 0.9210 0.1096  +4.31
Mn       0.5188 0.0793 0.8900  +4.31
Mn       0.7758 0.4616 0.0981  +4.14
Mn       0.0491 0.1467 0.4478  +4.22
Mn       0.6331 0.4246 0.6092  +4.13
Mn       0.3675 0.5759 0.3904  +4.13
Mn       0.9514 0.8536 0.5518  +4.22

Collinear spin orders in r²SCAN+U, polymorph S9: the lowest 14 of 34, each against parallel spins in its own supercell (rows of the matrix on the primitive cell)
supercell    spins             above parallel (meV a primitive cell)  gap (eV)
100/011/002  dduududuuuddudud  -66.411                                0.83
100/010/001  uuduuudd          -59.768                                0.85
100/010/001  udududud          -54.373                                0.87
100/010/001  uddududd          -54.157                                0.70
101/011/002  uuuudududddddudu  -53.493                                0.87
101/011/002  duududduudduduud  -53.368                                0.87
101/011/002  dddduuuuuuuudddd  -52.061                                0.89
100/010/001  uudddudu          -51.053                                0.86
101/011/002  uddududdduuduuuu  -50.869                                0.84
101/011/002  dddddduduuuuuduu  -50.219                                0.88
100/010/001  ududdduu          -50.018                                0.87
101/010/002  uuudddududdduduu  -50.013                                0.90
100/010/001  uuddudud          -49.922                                0.90
100/010/001  uudduudd          -48.911                                0.89

The order that is called the lowest from here on, polymorph S9
dduududuuuddudud in 100/011/002

Heisenberg fit, E = −Σ J s·s′ over pairs of unit spins within 7.0 Å, polymorph S9: 34 orders, rms energy 43.379 meV, rms miss of an order that is left out 8.654 meV
pair   distance (Å)  pairs a cell  J (meV)  error (meV)
Mn–Mn  3.75–3.88     3             0.030    0.469
Mn–Mn  3.95–4.09     6             -1.078   0.337
Mn–Mn  4.19–4.19     2             -0.698   0.654
Mn–Mn  4.49–4.63     4             -1.147   0.373
Mn–Mn  4.97–5.14     6             -0.220   0.355
Mn–Mn  5.21–5.31     10            -0.394   0.170
Mn–Mn  5.45–5.45     1             -6.511   1.189
Mn–Mn  5.81–5.97     6             -0.502   0.274
Mn–Mn  6.06–6.19     9             -0.414   0.242
Mn–Mn  6.30–6.41     3             -0.873   0.486
Mn–Mn  6.50–6.63     6             -0.461   0.330
Mn–Mn  6.74–6.91     6             -0.353   0.298

Our DFT code, HSE06, polymorph S9, the lowest order, run in supercell 100/011/002
Crystal: 72 atoms, lattice volume = 1407.048 Å³
Magnetization: 0.0000 μB (472.0000 up, 472.0000 down)
Absolute magnetization: 78.5274 μB (∫|ρ↑−ρ↓|, with the PAW one-centre terms)
E sigma→0 (E₀):  -266550.365223 eV

Our DFT code, HSE06, polymorph S9, a rival (uuduuudd in 100/010/001), run in supercell 100/011/002
Crystal: 72 atoms, lattice volume = 1407.048 Å³
Magnetization: 20.0000 μB (482.0000 up, 462.0000 down)
Absolute magnetization: 78.8321 μB (∫|ρ↑−ρ↓|, with the PAW one-centre terms)
E sigma→0 (E₀):  -266550.307857 eV

Classical Monte Carlo on the fitted couplings, without anisotropy, polymorph S9. The order parameter m is the root of the spins' share in their strongest wavevector, and the other columns are the largest cell's. χ is from the net moment's mean square with nothing subtracted, so in a cell with a net moment it grows with the cell
T (K)  m, 384 spins  m, 1024 spins  m, 3456 spins  C (k_B a spin)  χ (μB/T a spin)  net moment / saturation  wavevector
3.59   0.808         0.811          0.808          1.13            0.0822           0.004                    0 0.5 0.5
4.77   0.765         0.762          0.755          1.22            0.0864           0.005                    0 0.5 0.5
5.89   0.710         0.707          0.700          1.39            0.0853           0.006                    0 0.5 0.5
7.82   0.607         0.604          0.593          1.22            0.0926           0.007                    0 0.5 0.5
10     0.469         0.454          0.428          1.26            0.0889           0.007                    0 0.5 0.5
12.8   0.294         0.212          0.134          0.77            0.0973           0.009                    0 0.5 0.5
17     0.258         0.168          0.098          0.47            0.0824           0.009                    0.167 0.333 0.667
21.1   0.252         0.162          0.093          0.35            0.0776           0.010                    0.083 0.333 0.667
27.9   0.250         0.159          0.090          0.21            0.064            0.011                    0.083 0.167 0.5

Peaks in that Monte Carlo, polymorph S9
spins  peak of m's variance (K)  maximum of smoothed C (K)  its height (k_B a spin)
384    10.76                     9.67                       1.22
1024   11.64                     7.29                       1.28
3456   11.19                     9.67                       1.35
peak of m's variance for 8 sets of couplings drawn from the fit's errors, each cooled through half as many temperatures, 384 spins (K): 12.29, 7.4, 11.65, 14.26, 17.28, 7.17, 15.36, 9.75
their standard deviation (K): 3.66
m at the lowest temperature (1.24 K), from the smallest cell to the largest: 0.865, 0.864, 0.864
the largest cell's strongest wavevector at the 35 temperatures below the peak: 0 0.5 0.5 at 35
its highest m there: 0.864

The lowest order after its own relaxation in r²SCAN+U+D4, polymorph S9. A supercell has its own k-mesh, so this energy doesn't compare with the primitive cell's
state         atoms  volume (Å³ an atom)  space group  E (eV)         gap (eV)  moments (μB)
lowest order  72     19.486               P-1          -266953.43206  1.069     Mn |m| 4.12 to 4.30



Our DFT code, the lowest of the runs with spin–orbit coupling, polymorph S9. Fully relativistic potentials give this energy a zero of its own
Magnetization: |M| = 0.0000 μB,  M = (+0.0000, +0.0000, +0.0000) μB
E sigma→0 (E₀):  -266815.375248 eV
--- Hubbard shell moments (per corrected site; Tr N in electrons; μ in μ_B) ---
  shell 0 (Mn): Tr N=5.2131  μ_S=(+3.2237, -1.8291, +2.9266)  μ_L=(+0.0044, -0.0036, +0.0046)  μ=(+3.2281, -1.8328, +2.9313)
  shell 1 (Mn): Tr N=5.1984  μ_S=(+3.2450, -1.8411, +2.9459)  μ_L=(+0.0032, -0.0011, +0.0016)  μ=(+3.2482, -1.8423, +2.9475)
  shell 2 (Mn): Tr N=5.1983  μ_S=(-3.2450, +1.8412, -2.9459)  μ_L=(-0.0032, +0.0011, -0.0016)  μ=(-3.2482, +1.8423, -2.9475)
  shell 3 (Mn): Tr N=5.2131  μ_S=(-3.2236, +1.8291, -2.9266)  μ_L=(-0.0044, +0.0036, -0.0046)  μ=(-3.2281, +1.8327, -2.9312)
  shell 4 (Mn): Tr N=5.1999  μ_S=(+3.2416, -1.8392, +2.9428)  μ_L=(+0.0037, -0.0017, +0.0030)  μ=(+3.2453, -1.8409, +2.9458)
  (the other shells' lines are left out)

Our DFT code, high-frequency dielectric tensor by linear response in HSE06, polymorph S9, and the hybrid's share of exact exchange
  7.948    0.219    0.753
  0.219    6.365    0.233
  0.753    0.233    6.612
3 / trace = 3 / 20.924 = 0.143
Our DFT code warned that the k-mesh looks too coarse for this response.

On the structure relaxed in r2SCAN+EpsX+D4, polymorph S9 (72 atoms, P-1, 19.098 Å³ an atom). The gaps are between the points of a coarse k-mesh, and so are upper limits
method and order                E (eV)         gap (eV)  net moment (μB)  moments (μB)
r2SCAN+EpsX+D4, lowest order    -266931.83659  1.517     0.0              Mn |m| 4.05 to 4.21
r2SCAN+EpsX+D4, parallel spins  -266931.36656  1.232     80.0             Mn |m| 4.06 to 4.23
HSE06+D4, lowest order          -266571.96892  1.356     0.0              Mn |m| 4.04 to 4.20

The lowest order's own cell after that relaxation, and its moments over 0.3 μB, polymorph S9
a =   5.3159   0.0722  -0.0503  (Å; length 5.317)
b =  -1.7048   6.3177  12.6289  (Å; length 14.223)
c =  -0.3957 -14.2143  12.5351  (Å; length 18.956)
element  fractional position   moment (μB)
Mn       0.2297 0.7242 0.1820  -4.05
Mn       0.5096 0.5157 0.5894  -4.21
Mn       0.4911 0.4843 0.4102  +4.21
Mn       0.7708 0.2758 0.8176  +4.05
Mn       0.0773 0.2882 0.1521  -4.09
Mn       0.6406 0.5150 0.0911  +4.05
Mn       0.3599 0.4850 0.9085  -4.05
Mn       0.9233 0.7118 0.8475  +4.09
Mn       0.2297 0.2242 0.6820  +4.05
Mn       0.5096 0.0157 0.0894  +4.21
Mn       0.4911 0.9843 0.9102  -4.21
Mn       0.7708 0.7758 0.3176  -4.05
Mn       0.0773 0.7882 0.6521  +4.09
Mn       0.6406 0.0150 0.5911  -4.05
Mn       0.3599 0.9850 0.4085  +4.05
Mn       0.9233 0.2118 0.3475  -4.09

### Limits

An order is the lowest only among the collinear ones that were tried, and on the one state of the open shells that they started from. Any temperature is for classical spins with fitted couplings. For an open f shell that isn't half filled, those leave out the shell's large anisotropy, and the temperature is no prediction.

## Thermal expansion and heat capacity of polymorph S9

The phonons here are calculated in the learned interatomic potential that was used for the structure search.

A harmonic crystal doesn't expand. A real one does because its frequencies change with strain, so that straining it can lower the phonons' free energy at the cost of some elastic energy. Two routes are taken. The first expands to first order about the static structure, which gives every direction. The second finds the least of the free energy over several volumes, which also gives the bulk modulus against temperature, but it keeps the static shape of the cell at each volume. Neither includes the change of frequency that the phonons' own amplitudes bring.

### Polymorph S9

The structure (P-1, 36 atoms) was taken from DFT and relaxed again in the learned potential, since phonons need a structure at rest in the forces that are used. Its volume went from 18.983 to 19.077 Å³ per atom, a change of 0.5%, and the furthest that an atom moved within the cell was 0.092 Å. The conventional cell is then a = 5.309, b = 10.348 and c = 13.210 Å, with α = 107.5°, β = 94.4° and γ = 94.2°.

The force constants come from moving each of the 36 atoms of the primitive cell by ±0.02 Å along three axes, in a supercell of 2160 atoms whose shortest repeat is 37.4 Å. On a mesh of 12×6×6 wave vectors, which avoids Γ, the frequencies reach 21.41 THz and average 6.72 THz. The lowest is 0.26 THz, so none is imaginary.

The mesh's modes are spread as follows, per atom of the crystal. Each mode is divided among the elements by their shares of its kinetic energy.

| Frequency (THz) | All | O | Ti | Mn | Se |
| --- | --- | --- | --- | --- | --- |
| 0.00 to 0.71 | 0.0078 | 0.0004 | 0.0007 | 0.0017 | 0.0050 |
| 0.71 to 1.43 | 0.1083 | 0.0029 | 0.0047 | 0.0305 | 0.0701 |
| 1.43 to 2.14 | 0.2415 | 0.0048 | 0.0081 | 0.0711 | 0.1574 |
| 2.14 to 2.85 | 0.3058 | 0.0065 | 0.0131 | 0.0823 | 0.2040 |
| 2.85 to 3.57 | 0.2604 | 0.0078 | 0.0221 | 0.0671 | 0.1634 |
| 3.57 to 4.28 | 0.2166 | 0.0062 | 0.0153 | 0.0564 | 0.1387 |
| 4.28 to 5.00 | 0.2355 | 0.0086 | 0.0176 | 0.0783 | 0.1309 |
| 5.00 to 5.71 | 0.2782 | 0.0198 | 0.0319 | 0.1007 | 0.1257 |
| 5.71 to 6.42 | 0.2181 | 0.0345 | 0.0282 | 0.0790 | 0.0764 |
| 6.42 to 7.14 | 0.1582 | 0.0318 | 0.0163 | 0.0497 | 0.0604 |
| 7.14 to 7.85 | 0.1053 | 0.0323 | 0.0167 | 0.0244 | 0.0319 |
| 7.85 to 8.56 | 0.2016 | 0.0399 | 0.0127 | 0.0124 | 0.1366 |
| 8.56 to 9.28 | 0.0531 | 0.0285 | 0.0142 | 0.0057 | 0.0047 |
| 9.28 to 9.99 | 0.0775 | 0.0372 | 0.0128 | 0.0020 | 0.0255 |
| 9.99 to 10.71 | 0.0320 | 0.0179 | 0.0125 | 0.0010 | 0.0006 |
| 10.71 to 11.42 | 0.0325 | 0.0196 | 0.0115 | 0.0010 | 0.0004 |
| 11.42 to 12.13 | 0.0278 | 0.0196 | 0.0074 | 0.0005 | 0.0002 |
| 12.13 to 12.85 | 0.0741 | 0.0616 | 0.0115 | 0.0006 | 0.0004 |
| 12.85 to 13.56 | 0.0294 | 0.0190 | 0.0099 | 0.0005 | 0.0001 |
| 13.56 to 14.27 | 0.0180 | 0.0107 | 0.0070 | 0.0003 | 0.0001 |
| 14.27 to 14.99 | 0.0161 | 0.0091 | 0.0067 | 0.0002 | 0.0001 |
| 14.99 to 15.70 | 0.0058 | 0.0041 | 0.0016 | 0.0001 | 0.0000 |
| 15.70 to 16.41 | 0.0141 | 0.0099 | 0.0041 | 0.0001 | 0.0001 |
| 16.41 to 17.13 | 0.0426 | 0.0342 | 0.0081 | 0.0002 | 0.0001 |
| 17.13 to 17.84 | 0.0174 | 0.0129 | 0.0043 | 0.0001 | 0.0000 |
| 17.84 to 18.56 | 0.0525 | 0.0413 | 0.0109 | 0.0002 | 0.0001 |
| 18.56 to 19.27 | 0.0450 | 0.0355 | 0.0093 | 0.0001 | 0.0001 |
| 19.27 to 19.98 | 0.0192 | 0.0161 | 0.0029 | 0.0001 | 0.0000 |
| 19.98 to 20.70 | 0.0500 | 0.0434 | 0.0064 | 0.0002 | 0.0001 |
| 20.70 to 21.41 | 0.0556 | 0.0505 | 0.0048 | 0.0002 | 0.0001 |

#### Heat capacity and entropy

With x = hν/kT, a mode adds k·x²eˣ/(eˣ − 1)² to the heat capacity, k[x/(eˣ − 1) − ln(1 − e⁻ˣ)] to the entropy, and hν/2 + kT ln(1 − e⁻ˣ) to the free energy. These are averaged over the mesh, and given per atom. The mean square frequency is 70.30 THz², which corresponds to a Debye temperature of (h/k)·√(5⟨ν²⟩/3) = 519 K.

| T (K) | Free energy (meV) | Energy (meV) | Entropy (k) | Cv (k) | Cv (J/(g K)) |
| --- | --- | --- | --- | --- | --- |
| 0 | 41.67 | 41.67 | 0.0000 | 0.0000 | 0.0000 |
| 30 | 41.55 | 41.98 | 0.1648 | 0.3799 | 0.0562 |
| 40 | 41.35 | 42.40 | 0.3054 | 0.6088 | 0.0901 |
| 50 | 41.02 | 43.03 | 0.4653 | 0.8303 | 0.1229 |
| 75 | 39.56 | 45.35 | 0.8959 | 1.3047 | 0.1931 |
| 100 | 37.17 | 48.56 | 1.3221 | 1.6563 | 0.2451 |
| 125 | 33.88 | 52.42 | 1.7207 | 1.9133 | 0.2832 |
| 150 | 29.77 | 56.76 | 2.0874 | 2.1055 | 0.3116 |
| 200 | 19.35 | 66.44 | 2.7323 | 2.3694 | 0.3507 |
| 250 | 6.37 | 77.04 | 3.2803 | 2.5373 | 0.3755 |
| 300 | −8.81 | 88.23 | 3.7535 | 2.6494 | 0.3921 |
| 350 | −25.89 | 99.82 | 4.1681 | 2.7269 | 0.4036 |
| 400 | −44.66 | 111.69 | 4.5360 | 2.7823 | 0.4118 |
| 450 | −64.93 | 123.77 | 4.8662 | 2.8229 | 0.4178 |
| 500 | −86.55 | 136.01 | 5.1653 | 2.8534 | 0.4223 |
| 600 | −133.38 | 160.79 | 5.6895 | 2.8952 | 0.4285 |
| 700 | −184.39 | 185.86 | 6.1379 | 2.9216 | 0.4324 |
| 800 | −239.00 | 211.12 | 6.5293 | 2.9393 | 0.4350 |
| 900 | −296.79 | 236.50 | 6.8762 | 2.9516 | 0.4368 |
| 1000 | −357.41 | 261.98 | 7.1877 | 2.9606 | 0.4382 |

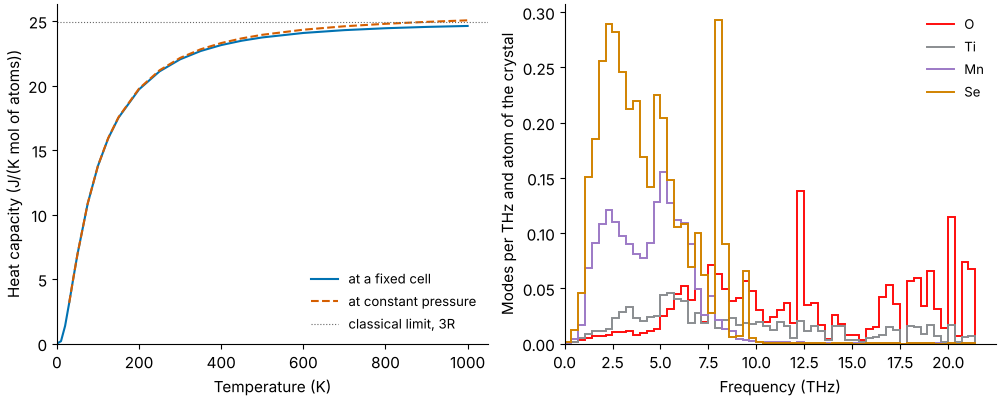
The lattice's heat capacity in S9 (left), and the density of the phonons from which it comes, divided among the elements by their shares of each mode's kinetic energy (right).

#### Stiffness

The cell was strained by ±0.6% in each of the six Voigt directions, with shears as engineering strains, and its atoms were relaxed each time. x, y and z are the Cartesian axes in which the conventional cell's unit vectors are a = (1.000, 0.002, −0.005), b = (−0.075, 0.997, −0.002), c = (−0.072, −0.305, 0.950). Stresses are in GPa, and positive in tension.

| Strain | xx | yy | zz | yz | xz | xy | Energy (meV/atom) | Largest shift (Å) |
| --- | --- | --- | --- | --- | --- | --- | --- | --- |
| +xx | 0.788 | 0.204 | 0.278 | 0.010 | 0.016 | −0.022 | 0.285 | 0.016 |
| −xx | −0.812 | −0.211 | −0.292 | −0.007 | −0.020 | 0.025 | 0.290 | 0.016 |
| +yy | 0.206 | 0.393 | 0.177 | 0.006 | 0.014 | 0.033 | 0.143 | 0.021 |
| −yy | −0.209 | −0.394 | −0.182 | −0.012 | −0.014 | −0.030 | 0.143 | 0.023 |
| +zz | 0.282 | 0.175 | 0.534 | 0.009 | 0.051 | −0.014 | 0.192 | 0.019 |
| −zz | −0.291 | −0.185 | −0.556 | −0.011 | −0.050 | 0.014 | 0.199 | 0.019 |
| +yz | 0.008 | 0.008 | 0.009 | 0.147 | −0.005 | −0.023 | 0.055 | 0.014 |
| −yz | −0.009 | −0.010 | −0.011 | −0.147 | 0.005 | 0.023 | 0.055 | 0.015 |
| +xz | 0.016 | 0.013 | 0.049 | −0.005 | 0.184 | 0.027 | 0.068 | 0.009 |
| −xz | −0.020 | −0.015 | −0.052 | 0.005 | −0.185 | −0.026 | 0.069 | 0.010 |
| +xy | −0.022 | 0.032 | −0.015 | −0.023 | 0.027 | 0.096 | 0.034 | 0.015 |
| −xy | 0.024 | −0.031 | 0.014 | 0.023 | −0.026 | −0.094 | 0.036 | 0.016 |

Each column of the stiffness is the difference between two such stresses over 0.012. So C₁₁ = (0.788 − (−0.812))/0.012 = 133.3 GPa. Making the matrix symmetric and giving it the relaxed structure's symmetry changes no entry by more than 0.1 GPa.

| C (GPa) | xx | yy | zz | yz | xz | xy |
| --- | --- | --- | --- | --- | --- | --- |
| xx | 133.3 | 34.6 | 47.6 | 1.4 | 3.0 | −3.9 |
| yy | 34.6 | 65.5 | 29.9 | 1.5 | 2.3 | 5.3 |
| zz | 47.6 | 29.9 | 90.8 | 1.6 | 8.4 | −2.4 |
| yz | 1.4 | 1.5 | 1.6 | 24.6 | −0.8 | −3.9 |
| xz | 3.0 | 2.3 | 8.4 | −0.8 | 30.7 | 4.4 |
| xy | −3.9 | 5.3 | −2.4 | −3.9 | 4.4 | 15.9 |

Its least eigenvalue is 12.2 GPa, so it resists every strain. Its inverse is the compliance S, and one over the sum of S's upper left nine entries is the static bulk modulus under even pressure, 49.9 GPa.

#### Grüneisen parameters

The force constants were calculated again in each of the twelve strained cells. A mode with eigenvector e and angular frequency ω then has γᵢ = −⟨e|∂D/∂εᵢ|e⟩/(2ω²) = −∂ln ω/∂εᵢ, where D is the dynamical matrix, and its volume parameter is the mean of γ along x, y and z. The optical modes at Γ are these. Modes within 0.005 THz share their mean. No separate long-range electric term is added to the phonons, so the splitting of longitudinal from transverse optical modes is missing at Γ and rough near it.

| Mode | THz | Mostly | γ xx | γ yy | γ zz | γ volume |
| --- | --- | --- | --- | --- | --- | --- |
| 4 | 1.15 | Se 76% | 0.03 | −0.79 | −0.61 | −0.45 |
| 5 | 1.26 | Se 66% | 2.28 | −3.27 | −4.90 | −1.97 |
| 6 | 1.48 | Se 66% | 0.66 | −1.17 | 1.01 | 0.17 |
| 7 | 1.49 | Se 53% | −0.59 | −1.47 | −0.89 | −0.98 |
| 8 | 1.51 | Se 72% | 0.45 | 1.35 | 1.17 | 0.99 |
| 9 | 1.58 | Se 53% | −0.77 | 0.40 | 0.89 | 0.17 |
| 10 | 1.60 | Se 65% | 1.12 | 0.36 | 1.08 | 0.85 |
| 11 | 1.66 | Se 58% | 1.30 | −1.83 | −0.72 | −0.42 |
| 12 | 1.67 | Se 70% | 0.18 | −0.44 | 0.22 | −0.01 |
| 13 | 1.80 | Se 62% | 1.71 | 0.29 | 0.03 | 0.68 |
| 14 | 1.94 | Se 53% | 0.22 | −0.76 | 0.07 | −0.16 |
| 15 | 2.08 | Se 63% | 0.26 | −0.43 | 0.19 | 0.01 |
| 16 | 2.11 | Se 74% | 0.14 | 0.27 | 0.18 | 0.20 |
| 17 | 2.13 | Se 64% | 0.73 | 0.58 | 1.63 | 0.98 |
| 18 | 2.33 | Se 53% | −0.47 | −0.59 | −0.53 | −0.53 |
| 19 | 2.35 | Se 66% | 0.21 | 1.11 | 1.87 | 1.06 |
| 20 | 2.42 | Se 62% | −0.38 | 0.12 | 1.06 | 0.27 |
| 21 | 2.43 | Se 52% | 0.74 | 0.52 | 0.48 | 0.58 |
| 22 | 2.47 | Se 72% | 1.36 | −1.14 | 1.07 | 0.43 |
| 23 | 2.69 | Se 47% | 1.42 | 0.28 | −0.03 | 0.56 |
| 24 | 2.73 | Se 58% | 0.13 | 0.59 | −0.30 | 0.14 |
| 25 | 2.74 | Se 73% | 1.11 | 1.37 | 0.70 | 1.06 |
| 26 | 2.77 | Se 57% | 0.57 | 0.16 | 0.54 | 0.42 |
| 27 | 3.08 | Se 64% | 0.39 | 0.90 | 0.82 | 0.71 |
| 28 | 3.09 | Se 74% | 0.86 | 1.33 | 1.75 | 1.31 |
| 29 | 3.11 | Se 63% | 1.05 | 0.17 | 0.27 | 0.50 |
| 30 | 3.13 | Se 81% | 2.41 | −0.39 | 1.08 | 1.03 |
| 31 | 3.26 | Se 59% | 0.52 | 0.14 | 1.61 | 0.76 |
| 32 | 3.33 | Se 54% | 0.70 | 0.17 | 0.65 | 0.51 |
| 33 | 3.52 | Se 66% | 0.81 | −0.12 | 0.31 | 0.33 |
| 34 | 3.57 | Se 65% | 0.66 | 0.34 | 0.62 | 0.54 |
| 35 | 3.62 | Se 73% | 0.99 | −0.17 | 1.11 | 0.64 |
| 36 | 3.68 | Se 70% | 0.73 | 0.77 | 1.94 | 1.14 |
| 37 | 3.79 | Se 65% | 0.63 | −0.04 | 0.66 | 0.42 |
| 38 | 3.80 | Se 73% | 1.50 | 0.59 | 0.73 | 0.94 |
| 39 | 3.95 | Se 55% | 1.31 | 0.81 | 1.64 | 1.25 |
| 40 | 4.00 | Se 60% | 1.06 | 0.40 | 1.10 | 0.85 |
| 41 | 4.21 | Se 69% | 1.09 | 1.22 | 1.21 | 1.17 |
| 42 | 4.30 | Se 50% | 0.87 | 0.48 | 1.21 | 0.85 |
| 43 | 4.43 | Se 42% | 2.06 | 0.61 | 1.49 | 1.39 |
| 44 | 4.44 | Se 60% | 1.51 | 0.31 | 1.59 | 1.14 |
| 45 | 4.54 | Se 44% | 1.27 | 0.97 | 0.81 | 1.02 |
| 46 | 4.55 | Se 73% | 1.38 | 0.25 | 0.67 | 0.76 |
| 47 | 4.75 | Se 41% | 0.59 | 0.91 | 1.47 | 0.99 |
| 48 | 4.85 | Se 64% | 2.16 | 1.15 | 1.23 | 1.51 |
| 49 | 4.89 | Se 61% | 1.51 | 0.66 | 0.95 | 1.04 |
| 50 | 4.91 | Se 60% | 2.08 | 0.83 | 0.91 | 1.27 |
| 51 | 4.95 | Se 45% | 0.68 | 0.44 | 1.17 | 0.76 |
| 52 | 5.10 | Se 42% | 1.17 | 0.36 | 0.95 | 0.83 |
| 53 | 5.19 | Se 49% | 2.36 | 0.48 | 1.09 | 1.31 |
| 54 | 5.21 | Se 52% | 1.87 | 0.54 | 0.74 | 1.05 |
| 55 | 5.26 | Se 52% | 1.91 | 1.33 | 1.59 | 1.61 |
| 56 | 5.31 | Se 52% | 2.50 | 1.43 | 1.42 | 1.79 |
| 57 | 5.42 | Se 48% | 1.80 | 1.11 | 1.29 | 1.40 |
| 58 | 5.43 | Se 63% | 2.85 | 1.43 | 1.47 | 1.92 |
| 59 | 5.53 | Se 52% | 1.35 | 0.83 | 1.92 | 1.37 |
| 60 | 5.65 | Mn 42% | 0.67 | 0.77 | 1.64 | 1.03 |
| 61 | 5.77 | Mn 38% | 0.85 | 0.72 | 1.49 | 1.02 |
| 62 | 5.88 | Se 38% | 0.99 | 0.69 | 1.31 | 1.00 |
| 63 | 5.89 | Se 42% | 0.99 | 0.69 | 1.31 | 1.00 |
| 64 | 6.06 | Mn 54% | 1.52 | 0.42 | 1.85 | 1.26 |
| 65 | 6.10 | O 58% | 0.63 | 0.10 | 0.43 | 0.39 |
| 66 | 6.18 | O 40% | 0.52 | 0.42 | 0.55 | 0.49 |
| 67 | 6.26 | Se 46% | 0.88 | 0.50 | 0.70 | 0.69 |
| 68 | 6.42 | Mn 48% | 1.04 | 0.76 | 1.67 | 1.16 |
| 69 | 6.49 | Mn 47% | 0.65 | 0.67 | 0.86 | 0.72 |
| 70 | 6.71 | Mn 50% | 0.90 | 0.14 | 0.52 | 0.52 |
| 71 | 6.96 | Se 53% | 1.00 | −0.39 | 0.43 | 0.35 |
| 72 | 6.98 | Se 54% | 0.68 | −0.85 | 0.39 | 0.07 |
| 73 | 7.03 | Mn 33% | 0.49 | 0.65 | 0.89 | 0.68 |
| 74 | 7.23 | O 33% | 0.87 | 0.37 | 0.94 | 0.72 |
| 75 | 7.39 | Se 46% | 0.79 | −0.56 | 0.64 | 0.29 |
| 76 | 7.51 | Se 39% | 0.72 | 0.04 | 0.95 | 0.57 |
| 77 | 8.02 | Se 59% | 0.45 | 0.49 | −0.02 | 0.31 |
| 78 | 8.03 | O 40% | 0.38 | 0.61 | 0.45 | 0.48 |
| 79 | 8.08 | Se 95% | 0.43 | 0.63 | 0.04 | 0.36 |
| 80 | 8.11 | Se 95% | 0.41 | 0.25 | 0.11 | 0.26 |
| 81 | 8.18 | Se 65% | 0.53 | 0.75 | 0.46 | 0.58 |
| 82 | 8.24 | Se 86% | 0.78 | −0.36 | 0.13 | 0.18 |
| 83 | 8.27 | Se 50% | 0.58 | 0.73 | 0.27 | 0.53 |
| 84 | 8.50 | O 73% | 0.39 | 0.52 | 0.25 | 0.39 |
| 85 | 8.56 | O 56% | 0.75 | 0.72 | 0.61 | 0.69 |
| 86 | 8.73 | O 47% | 0.48 | 0.19 | 0.30 | 0.32 |
| 87 | 8.80 | O 47% | 0.29 | 0.10 | 0.41 | 0.27 |
| 88 | 9.54 | Se 91% | 0.69 | 0.20 | 0.67 | 0.52 |
| 89 | 9.76 | O 69% | 0.28 | 0.26 | 0.14 | 0.23 |
| 90 | 9.91 | O 79% | 0.42 | 0.21 | −0.06 | 0.19 |
| 91 | 10.73 | O 68% | 0.74 | 0.72 | 0.95 | 0.80 |
| 92 | 10.82 | O 69% | 0.76 | 0.68 | 0.95 | 0.80 |
| 93 | 12.20 | O 87% | 2.04 | 0.77 | 0.30 | 1.04 |
| 94 | 12.26 | O 85% | 1.98 | 0.76 | 0.27 | 1.00 |
| 95 | 12.44 | O 73% | 2.98 | 0.40 | 0.60 | 1.33 |
| 96 | 12.46 | O 74% | 3.06 | 0.37 | 0.63 | 1.35 |
| 97 | 14.45 | Ti 55% | 0.65 | 0.17 | 0.23 | 0.35 |
| 98 | 14.56 | Ti 54% | 0.61 | 0.19 | 0.27 | 0.36 |
| 99 | 16.57 | O 89% | 1.21 | 0.51 | 0.39 | 0.70 |
| 100 | 16.59 | O 91% | 1.33 | 0.46 | 0.32 | 0.71 |
| 101 | 18.20 | O 83% | 0.45 | 0.52 | 0.51 | 0.49 |
| 102 | 18.53 | O 79% | 0.35 | 0.47 | 0.55 | 0.46 |
| 103 | 18.89 | O 79% | 0.37 | 0.27 | 0.60 | 0.41 |
| 104 | 19.49 | O 83% | 0.41 | 0.27 | 0.54 | 0.41 |
| 105 | 20.31 | O 85% | 0.23 | 0.59 | 0.48 | 0.43 |
| 106 | 20.31 | O 85% | 0.23 | 0.59 | 0.48 | 0.43 |
| 107 | 20.97 | O 91% | −0.08 | 0.33 | 0.54 | 0.26 |
| 108 | 21.36 | O 87% | −0.07 | 0.29 | 0.51 | 0.24 |

Over the whole mesh, with the branches numbered by frequency at each wave vector:

| Branch | Range (THz) | Mean γ | Its standard deviation | Heat capacity at 300 K (k) | Mostly |
| --- | --- | --- | --- | --- | --- |
| 1 | 0.26 to 1.26 | −0.23 | 0.84 | 0.998 | Se 66% |
| 2 | 0.29 to 1.37 | 0.61 | 1.01 | 0.997 | Se 63% |
| 3 | 0.48 to 1.44 | −0.03 | 1.12 | 0.997 | Se 64% |
| 4 | 0.99 to 1.65 | −0.67 | 0.85 | 0.996 | Se 61% |
| 5 | 1.19 to 1.76 | −0.09 | 0.69 | 0.995 | Se 66% |
| 6 | 1.22 to 1.85 | 0.13 | 0.52 | 0.995 | Se 66% |
| 7 | 1.43 to 1.95 | −0.14 | 0.49 | 0.994 | Se 66% |
| 8 | 1.47 to 2.01 | −0.07 | 0.41 | 0.993 | Se 65% |
| 9 | 1.53 to 2.06 | 0.09 | 0.38 | 0.993 | Se 65% |
| 10 | 1.56 to 2.12 | 0.28 | 0.39 | 0.992 | Se 66% |
| 11 | 1.64 to 2.21 | 0.37 | 0.38 | 0.992 | Se 67% |
| 12 | 1.69 to 2.26 | 0.53 | 0.35 | 0.991 | Se 66% |
| 13 | 1.81 to 2.34 | 0.63 | 0.36 | 0.990 | Se 67% |
| 14 | 1.90 to 2.40 | 0.62 | 0.33 | 0.990 | Se 67% |
| 15 | 1.94 to 2.48 | 0.51 | 0.31 | 0.989 | Se 68% |
| 16 | 2.04 to 2.54 | 0.52 | 0.29 | 0.989 | Se 67% |
| 17 | 2.10 to 2.57 | 0.51 | 0.23 | 0.988 | Se 66% |
| 18 | 2.20 to 2.60 | 0.49 | 0.25 | 0.987 | Se 67% |
| 19 | 2.27 to 2.65 | 0.50 | 0.33 | 0.987 | Se 67% |
| 20 | 2.33 to 2.74 | 0.52 | 0.28 | 0.986 | Se 66% |
| 21 | 2.41 to 2.79 | 0.58 | 0.24 | 0.986 | Se 66% |
| 22 | 2.45 to 2.86 | 0.60 | 0.23 | 0.985 | Se 66% |
| 23 | 2.58 to 2.91 | 0.69 | 0.26 | 0.984 | Se 67% |
| 24 | 2.64 to 3.02 | 0.64 | 0.28 | 0.983 | Se 64% |
| 25 | 2.68 to 3.05 | 0.58 | 0.23 | 0.982 | Se 64% |
| 26 | 2.76 to 3.10 | 0.61 | 0.20 | 0.981 | Se 63% |
| 27 | 2.83 to 3.14 | 0.65 | 0.23 | 0.981 | Se 65% |
| 28 | 2.93 to 3.22 | 0.61 | 0.23 | 0.980 | Se 61% |
| 29 | 2.99 to 3.34 | 0.65 | 0.22 | 0.979 | Se 64% |
| 30 | 3.09 to 3.37 | 0.56 | 0.23 | 0.977 | Se 62% |
| 31 | 3.20 to 3.46 | 0.54 | 0.21 | 0.976 | Se 61% |
| 32 | 3.29 to 3.54 | 0.52 | 0.17 | 0.976 | Se 59% |
| 33 | 3.37 to 3.61 | 0.61 | 0.16 | 0.974 | Se 63% |
| 34 | 3.46 to 3.73 | 0.67 | 0.17 | 0.973 | Se 65% |
| 35 | 3.57 to 3.80 | 0.74 | 0.20 | 0.971 | Se 67% |
| 36 | 3.65 to 3.91 | 0.80 | 0.21 | 0.970 | Se 67% |
| 37 | 3.70 to 3.98 | 0.90 | 0.22 | 0.969 | Se 66% |
| 38 | 3.80 to 4.09 | 1.01 | 0.22 | 0.968 | Se 67% |
| 39 | 3.87 to 4.19 | 1.11 | 0.18 | 0.966 | Se 65% |
| 40 | 3.98 to 4.28 | 1.14 | 0.19 | 0.964 | Se 60% |
| 41 | 4.10 to 4.30 | 1.19 | 0.14 | 0.963 | Se 57% |
| 42 | 4.23 to 4.37 | 1.16 | 0.17 | 0.961 | Se 53% |
| 43 | 4.32 to 4.48 | 1.08 | 0.18 | 0.960 | Se 52% |
| 44 | 4.41 to 4.66 | 1.15 | 0.26 | 0.957 | Se 52% |
| 45 | 4.49 to 4.72 | 1.25 | 0.26 | 0.956 | Se 51% |
| 46 | 4.57 to 4.78 | 1.16 | 0.27 | 0.954 | Se 55% |
| 47 | 4.67 to 4.81 | 1.17 | 0.26 | 0.953 | Se 57% |
| 48 | 4.74 to 4.89 | 1.05 | 0.24 | 0.952 | Se 61% |
| 49 | 4.83 to 5.00 | 1.09 | 0.19 | 0.950 | Se 61% |
| 50 | 4.91 to 5.06 | 1.17 | 0.26 | 0.948 | Se 57% |
| 51 | 4.96 to 5.12 | 1.00 | 0.15 | 0.947 | Se 54% |
| 52 | 5.06 to 5.20 | 1.19 | 0.26 | 0.945 | Se 46% |
| 53 | 5.13 to 5.29 | 1.22 | 0.22 | 0.944 | Se 46% |
| 54 | 5.18 to 5.34 | 1.17 | 0.24 | 0.943 | Se 44% |
| 55 | 5.24 to 5.40 | 1.19 | 0.28 | 0.942 | Se 44% |
| 56 | 5.30 to 5.48 | 1.28 | 0.41 | 0.940 | Se 43% |
| 57 | 5.38 to 5.55 | 1.19 | 0.30 | 0.939 | Se 43% |
| 58 | 5.43 to 5.63 | 1.14 | 0.28 | 0.938 | Se 43% |
| 59 | 5.49 to 5.76 | 1.11 | 0.25 | 0.936 | Se 41% |
| 60 | 5.57 to 5.85 | 0.97 | 0.29 | 0.934 | Se 36% |
| 61 | 5.66 to 5.92 | 0.98 | 0.23 | 0.931 | Se 37% |
| 62 | 5.81 to 6.00 | 0.87 | 0.18 | 0.929 | Mn 41% |
| 63 | 5.90 to 6.16 | 0.92 | 0.17 | 0.927 | Se 36% |
| 64 | 5.95 to 6.19 | 1.04 | 0.29 | 0.925 | Mn 38% |
| 65 | 6.06 to 6.23 | 0.97 | 0.35 | 0.923 | Se 36% |
| 66 | 6.14 to 6.34 | 0.78 | 0.18 | 0.921 | Se 34% |
| 67 | 6.23 to 6.42 | 0.77 | 0.19 | 0.919 | Mn 35% |
| 68 | 6.35 to 6.52 | 0.92 | 0.22 | 0.916 | Mn 39% |
| 69 | 6.45 to 6.66 | 0.67 | 0.14 | 0.914 | Mn 42% |
| 70 | 6.55 to 6.76 | 0.79 | 0.13 | 0.911 | Mn 46% |
| 71 | 6.71 to 6.98 | 0.45 | 0.14 | 0.906 | O 32% |
| 72 | 6.82 to 7.05 | 0.35 | 0.15 | 0.903 | Se 33% |
| 73 | 6.99 to 7.13 | −0.11 | 0.26 | 0.900 | Se 67% |
| 74 | 7.12 to 7.35 | −0.01 | 0.32 | 0.897 | Se 62% |
| 75 | 7.38 to 7.60 | 0.51 | 0.12 | 0.889 | Se 27% |
| 76 | 7.47 to 7.77 | 0.54 | 0.26 | 0.885 | O 39% |
| 77 | 7.71 to 8.01 | 0.51 | 0.17 | 0.879 | O 46% |
| 78 | 7.76 to 8.06 | 0.40 | 0.15 | 0.876 | O 48% |
| 79 | 8.05 to 8.10 | 0.45 | 0.06 | 0.872 | Se 90% |
| 80 | 8.06 to 8.14 | 0.41 | 0.06 | 0.871 | Se 88% |
| 81 | 8.12 to 8.18 | 0.43 | 0.06 | 0.870 | Se 86% |
| 82 | 8.15 to 8.24 | 0.41 | 0.08 | 0.868 | Se 83% |
| 83 | 8.21 to 8.28 | 0.21 | 0.10 | 0.867 | Se 86% |
| 84 | 8.36 to 8.80 | 0.56 | 0.18 | 0.859 | O 49% |
| 85 | 8.47 to 8.87 | 0.63 | 0.15 | 0.855 | O 44% |
| 86 | 8.85 to 9.43 | 0.33 | 0.09 | 0.838 | O 51% |
| 87 | 8.94 to 9.54 | 0.27 | 0.13 | 0.835 | O 61% |
| 88 | 9.54 to 9.67 | 0.43 | 0.07 | 0.825 | Se 64% |
| 89 | 9.69 to 10.40 | 0.37 | 0.12 | 0.811 | O 61% |
| 90 | 9.82 to 10.52 | 0.34 | 0.13 | 0.806 | O 61% |
| 91 | 10.82 to 11.75 | 0.85 | 0.13 | 0.767 | O 63% |
| 92 | 10.87 to 11.85 | 0.84 | 0.16 | 0.763 | O 64% |
| 93 | 12.06 to 12.32 | 1.01 | 0.03 | 0.735 | O 86% |
| 94 | 12.15 to 12.36 | 1.03 | 0.02 | 0.733 | O 88% |
| 95 | 12.46 to 13.40 | 0.92 | 0.25 | 0.711 | O 68% |
| 96 | 12.48 to 13.69 | 0.87 | 0.27 | 0.706 | O 67% |
| 97 | 14.08 to 16.40 | 0.58 | 0.13 | 0.633 | O 63% |
| 98 | 14.18 to 16.53 | 0.58 | 0.14 | 0.626 | O 64% |
| 99 | 16.58 to 17.18 | 0.61 | 0.06 | 0.561 | O 79% |
| 100 | 16.61 to 17.23 | 0.62 | 0.06 | 0.559 | O 79% |
| 101 | 18.07 to 18.45 | 0.50 | 0.03 | 0.516 | O 79% |
| 102 | 18.13 to 18.71 | 0.50 | 0.03 | 0.511 | O 79% |
| 103 | 18.70 to 19.31 | 0.39 | 0.02 | 0.490 | O 79% |
| 104 | 18.94 to 19.57 | 0.38 | 0.02 | 0.479 | O 80% |
| 105 | 19.92 to 20.32 | 0.44 | 0.01 | 0.450 | O 87% |
| 106 | 20.03 to 20.41 | 0.42 | 0.01 | 0.447 | O 87% |
| 107 | 20.93 to 21.23 | 0.26 | 0.01 | 0.421 | O 91% |
| 108 | 21.02 to 21.41 | 0.26 | 0.01 | 0.416 | O 90% |

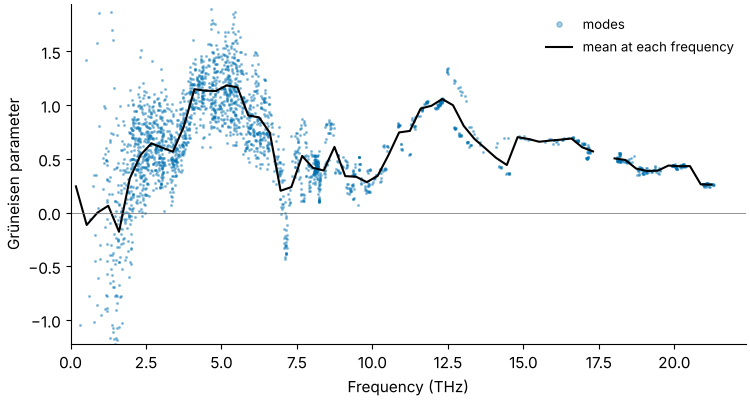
The volume Grüneisen parameters of 2,500 modes of S9 picked at random from the mesh, of which 20 lie outside the plot. A positive one softens as the crystal swells. Modes with a negative one hold 7.0% of the heat capacity at 300 K.

#### Expansion to first order

Warming at a fixed cell builds up a thermal pressure, positive in compression, whose slope with temperature is Σ c·γᵢ/V over the modes, where c is a mode's heat capacity. Letting the cell yield turns that into α = S·Σ c·γ/V. At 300 K, Cv = 2.6494 k per atom and V = 19.077 Å³ per atom, so Cv/V = 1.9174 MPa/K.

| Direction | γ, weighted by heat capacity | Thermal pressure's slope (MPa/K) | α (10⁻⁶/K) |
| --- | --- | --- | --- |
| xx | 0.939 | 1.801 | 10.40 |
| yy | 0.329 | 0.631 | −0.15 |
| zz | 0.683 | 1.310 | 8.47 |
| yz | 0.053 | 0.102 | 3.44 |
| xz | 0.148 | 0.283 | 5.77 |
| xy | −0.012 | −0.024 | 1.61 |

The first three add up to a volume coefficient of 18.7×10⁻⁶/K, and the shears are engineering strains. The tensor's principal values are −0.5, 6.5, 12.7×10⁻⁶/K. Zero-point motion alone swells the static cell by 0.36% in volume. The heat capacity at constant pressure adds T·V·α·C·α, which is 0.0131 k per atom at 300 K.

| T (K) | γ = αBV/Cv | α along a (10⁻⁶/K) | along b | along c | α volume | Volume over the static one (%) | Cp (J/(K mol of atoms)) |
| --- | --- | --- | --- | --- | --- | --- | --- |
| 30 | 0.130 | 1.21 | −0.91 | −0.04 | 0.71 | 0.362 | 3.159 |
| 40 | 0.239 | 2.20 | −1.24 | 0.33 | 2.11 | 0.363 | 5.063 |
| 50 | 0.317 | 3.16 | −1.37 | 0.91 | 3.81 | 0.366 | 6.905 |
| 75 | 0.418 | 5.11 | −1.33 | 2.51 | 7.90 | 0.381 | 10.854 |
| 100 | 0.455 | 6.50 | −1.18 | 3.72 | 10.92 | 0.404 | 13.787 |
| 125 | 0.470 | 7.53 | −1.01 | 4.51 | 13.04 | 0.434 | 15.933 |
| 150 | 0.478 | 8.30 | −0.86 | 5.04 | 14.58 | 0.469 | 17.542 |
| 200 | 0.484 | 9.35 | −0.59 | 5.69 | 16.63 | 0.548 | 19.760 |
| 250 | 0.487 | 9.98 | −0.38 | 6.08 | 17.90 | 0.634 | 21.181 |
| 300 | 0.488 | 10.37 | −0.21 | 6.33 | 18.73 | 0.726 | 22.137 |
| 350 | 0.488 | 10.63 | −0.09 | 6.51 | 19.29 | 0.821 | 22.807 |
| 400 | 0.488 | 10.81 | 0.00 | 6.63 | 19.70 | 0.918 | 23.291 |
| 450 | 0.489 | 10.93 | 0.07 | 6.72 | 19.99 | 1.018 | 23.653 |
| 500 | 0.489 | 11.03 | 0.12 | 6.79 | 20.21 | 1.118 | 23.930 |
| 600 | 0.489 | 11.15 | 0.19 | 6.89 | 20.51 | 1.322 | 24.324 |
| 700 | 0.489 | 11.23 | 0.24 | 6.95 | 20.70 | 1.528 | 24.590 |
| 800 | 0.489 | 11.28 | 0.27 | 6.99 | 20.82 | 1.736 | 24.783 |
| 900 | 0.489 | 11.31 | 0.30 | 7.02 | 20.91 | 1.944 | 24.931 |
| 1000 | 0.489 | 11.34 | 0.31 | 7.04 | 20.97 | 2.154 | 25.051 |

Under 30 K the mesh is too coarse for the few modes that count.

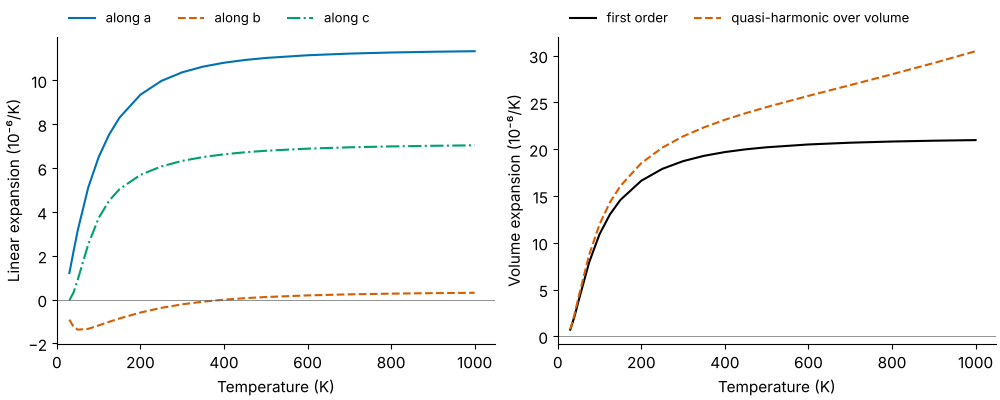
The coefficients of thermal expansion of S9, along the conventional cell's axes to first order (left) and of its volume (right). The quasi-harmonic curve ends where its least free energy leaves the volumes in the fit, or at 1,000 K.

#### The quasi-harmonic approximation over volume

At each of these volumes the cell's shape and the atoms were relaxed in the static potential, and the phonons were calculated again. Energies are in meV per atom, the static one being measured from the static minimum.

| Change (%) | Volume (Å³/atom) | Static energy | Static pressure (GPa) | Lowest mode (THz) | Mean (THz) | Phonons' free energy at 0 K | 300 K | 600 K | 900 K | In the fit |
| --- | --- | --- | --- | --- | --- | --- | --- | --- | --- | --- |
| −3.5 | 18.409 | 3.82 | 1.882 | 0.26 | 6.840 | 42.43 | −7.16 | −130.35 | −292.33 | yes |
| −2.0 | 18.695 | 1.22 | 1.036 | 0.24 | 6.784 | 42.09 | −7.99 | −131.89 | −294.60 | yes |
| −1.0 | 18.886 | 0.30 | 0.510 | 0.26 | 6.752 | 41.89 | −8.36 | −132.56 | −295.59 | yes |
| 0.0 | 19.077 | 0.00 | 0.000 | 0.26 | 6.717 | 41.67 | −8.81 | −133.38 | −296.79 | yes |
| 1.0 | 19.268 | 0.29 | −0.491 | 0.26 | 6.681 | 41.45 | −9.28 | −134.25 | −298.08 | yes |
| 2.0 | 19.458 | 1.14 | −0.944 | 0.26 | 6.650 | 41.25 | −9.54 | −134.69 | −298.71 | yes |
| 3.5 | 19.744 | 3.42 | −1.605 | 0.25 | 6.595 | 40.91 | −10.26 | −136.02 | −300.67 | yes |
| 5.0 | 20.031 | 6.85 | −2.238 | 0.26 | 6.536 | 40.55 | −11.14 | −137.66 | −303.09 | yes |
| 7.0 | 20.412 | 13.12 | −3.006 | 0.25 | 6.461 | 40.08 | −12.25 | −139.73 | −306.16 | yes |
| 9.5 | 20.889 | 23.37 | −3.866 | 0.25 | 6.365 | 39.49 | −13.81 | −142.69 | −310.55 | yes |

The static energy is fitted by a third-order Birch–Murnaghan curve, which gives the calculated pressures within 0.02 GPa, and the phonons' free energy by a parabola, which misses it at 300 K by at most 0.150 meV per atom. Their sum F is least at the equilibrium volume. There B = V·∂²F/∂V², α = (∂s/∂V)/B with s the entropy, and Cp = Cv + T·V·B·α².

| T (K) | Volume (Å³/atom) | B (GPa) | α volume (10⁻⁶/K) | The same to first order | Cp (J/(K mol of atoms)) |
| --- | --- | --- | --- | --- | --- |
| 0 | 19.1500 | 48.7 | 0.0 | 0.0 | 0.000 |
| 50 | 19.1506 | 48.6 | 4.2 | 3.8 | 6.915 |
| 75 | 19.1537 | 48.5 | 8.7 | 7.9 | 10.873 |
| 100 | 19.1587 | 48.4 | 12.0 | 10.9 | 13.804 |
| 125 | 19.1649 | 48.2 | 14.3 | 13.0 | 15.946 |
| 150 | 19.1723 | 48.0 | 16.1 | 14.6 | 17.551 |
| 200 | 19.1891 | 47.6 | 18.5 | 16.6 | 19.760 |
| 250 | 19.2077 | 47.1 | 20.2 | 17.9 | 21.172 |
| 300 | 19.2275 | 46.7 | 21.4 | 18.7 | 22.121 |
| 350 | 19.2486 | 46.2 | 22.3 | 19.3 | 22.784 |
| 400 | 19.2709 | 45.8 | 23.1 | 19.7 | 23.264 |
| 450 | 19.2932 | 45.3 | 23.9 | 20.0 | 23.621 |
| 500 | 19.3168 | 44.8 | 24.5 | 20.2 | 23.895 |
| 600 | 19.3652 | 43.9 | 25.7 | 20.5 | 24.287 |
| 700 | 19.4160 | 42.9 | 26.9 | 20.7 | 24.556 |
| 800 | 19.4693 | 41.9 | 28.0 | 20.8 | 24.757 |
| 900 | 19.5251 | 40.9 | 29.2 | 20.9 | 24.919 |
| 1000 | 19.5834 | 39.8 | 30.5 | 21.0 | 25.060 |

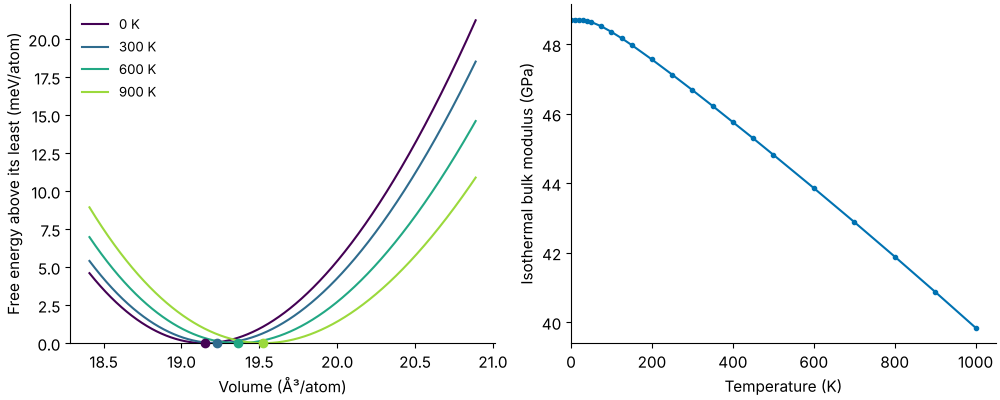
The fitted quasi-harmonic free energy of S9 against volume, each curve measured from its own lowest value, with a dot on each minimum that lies inside the range (left). The bulk modulus is the curvature at the minimum (right).

#### Error bars

The first-order calculation was repeated with a supercell of 936 atoms, a mesh of 10×6×4 and strains of ±1.0%. Its lowest mode is 0.27 THz. At 300 K the two runs give the following.

| Run | α along a (10⁻⁶/K) | along b | along c | α volume | γ = αBV/Cv | Static B (GPa) | Cp (J/(K mol of atoms)) | Entropy (J/(K mol of atoms)) |
| --- | --- | --- | --- | --- | --- | --- | --- | --- |
| Main | 10.37 | −0.21 | 6.33 | 18.73 | 0.49 | 49.94 | 22.14 | 31.21 |
| Repeated | 11.46 | −2.94 | 6.54 | 17.61 | 0.45 | 49.33 | 22.14 | 31.21 |

The fit over volume was repeated without an outer volume.

| Fit | B (GPa) | α volume (10⁻⁶/K) |
| --- | --- | --- |
| All volumes | 46.69 | 21.38 |
| Without the smallest | 46.03 | 19.59 |
| Without the largest | 47.13 | 21.23 |

| Value | Source | Arithmetic | Change |
| --- | --- | --- | --- |
| Volume expansion, first order (10⁻⁶/K) | supercell, mesh and strain | 17.61 − 18.73 | −1.12 |
| Volume expansion, first order (10⁻⁶/K) | the two theories | 21.38 − 18.73 | 2.65 |
| Volume expansion, quasi-harmonic over volume (10⁻⁶/K) | the two theories | 18.73 − 21.38 | −2.65 |
| Volume expansion, quasi-harmonic over volume (10⁻⁶/K) | the fit's range | 19.59 − 21.38 | −1.79 |
| Grüneisen parameter, αBV/Cv | supercell, mesh and strain | 0.45 − 0.49 | −0.04 |
| Grüneisen parameter, αBV/Cv | the two theories | 2.65 × 0.0260, which is BV/Cv in 10⁶ K | 0.07 |
| Cp (J/(K mol of atoms)) | supercell, mesh and strain | 22.14 − 22.14 | 0.00 |
| Cp (J/(K mol of atoms)) | the expansion's bar | 2 × 2.88/19.70 × 0.11, which is Cp − Cv; 19.70 is the sum of the principal expansions without their signs | 0.03 |
| Vibrational entropy (J/(K mol of atoms)) | supercell, mesh and strain | 31.21 − 31.21 | 0.00 |
| Static bulk modulus (GPa) | supercell, mesh and strain | 49.33 − 49.94 | −0.61 |
| Bulk modulus, quasi-harmonic over volume (GPa) | the fit's range | 46.03 − 46.69 | −0.66 |

A value's bar is the root of the sum of the squares of its changes, and at least one in the last place that is printed.

### The polymorph's values

| At 300 K | Value | Error bar | The bar covers |
| --- | --- | --- | --- |
| Volume expansion, first order (10⁻⁶/K) | 18.7 | ±2.9 | supercell, mesh and strain; the two theories |
| Volume expansion, quasi-harmonic over volume (10⁻⁶/K) | 21.4 | ±3.2 | the two theories; the fit's range |
| Grüneisen parameter, αBV/Cv | 0.49 | ±0.08 | supercell, mesh and strain; the two theories |
| Cp (J/(K mol of atoms)) | 22.14 | ±0.03 | supercell, mesh and strain; the expansion's bar |
| Vibrational entropy (J/(K mol of atoms)) | 31.21 | ±0.01 | supercell, mesh and strain |
| Static bulk modulus (GPa) | 49.9 | ±0.6 | supercell, mesh and strain |
| Bulk modulus, quasi-harmonic over volume (GPa) | 46.7 | ±0.7 | the fit's range |
| Cp (J/(g K)) | 0.394 | ±0.001 | supercell, mesh and strain; the expansion's bar |
| Debye temperature of the hot limit, from the mean square frequency (K) | 519 | not calculated | nothing |

The linear expansion of S9 at 300 K, to first order and in 10⁻⁶/K, is:

| Run | Along a | Along b | Along c | Least principal value | Middle | Greatest |
| --- | --- | --- | --- | --- | --- | --- |
| Main | 10.4 | −0.2 | 6.3 | −0.5 | 6.5 | 12.7 |
| Repeated with other settings | 11.5 | −2.9 | 6.5 | −3.1 | 7.3 | 13.5 |

As a test, six supercells were drawn from the harmonic phonons' own distribution of displacements, with zero-point motion. This is the rms force that the harmonic constants miss in them, as a share of the whole, at the first of 100, 300 and 600 K where it passes 40%. The test's supercell is smaller than the phonons', and has harmonic constants of its own. A large share need not shift an element's mean frequency much.

| T (K) | All atoms of S9 | O | Ti | Mn | Se |
| --- | --- | --- | --- | --- | --- |
| 600 | 37% | 35% | 36% | 45% | 35% |

No bar covers anharmonicity beyond the quasi-harmonic level or the functional's error. The potential has no spins, so magnetic order, its heat capacity and its coupling to the lattice are left out. For Mn in S9 45% of the rms force isn't harmonic at 600 K, so that element's motion is rough from there. No separate long-range electric term is added to the phonons, so the splitting of longitudinal from transverse optical modes is missing at Γ and rough near it. Values above room temperature assume that the phase survives.

## Thermal conductivity of the lattice of polymorph S9

The phonons here are calculated in the learned interatomic potential that was used for the structure search.

Phonons carry heat in two ways. Each mode travels as a particle until it is scattered, which gives κ = Σ c·v·v·τ/V from its heat capacity c, group velocity v and lifetime τ. Where branches lie closer together than their widths, heat also passes between them like a wave. That second part, the coherence, comes from the terms of the Green–Kubo formula that join two different branches at one wave vector, each weighted by a Lorentzian of their difference in frequency with the sum of their widths. It is negligible in simple crystals, but its share grows with temperature, and it can dominate in large or soft cells. Both need the modes' widths, and so the cubic part of the energy.

### Polymorph S9

The structure (36 atoms in the primitive cell) is at rest in the potential, and its harmonic constants come from a supercell of 2160 atoms.

#### How anharmonic it is

Six supercells were drawn at each temperature from the harmonic phonons' own distribution of displacements, with zero-point motion and without modes under 0.3 THz. The measure is the rms of the force that the harmonic constants miss, over the rms of the whole force. The test's supercell is smaller than the phonons', and has harmonic constants of its own. Perturbation theory is taken here to be rough where that passes 0.4.

| T (K) | All atoms | O | Ti | Mn | Se |
| --- | --- | --- | --- | --- | --- |
| 100 | 0.195 | 0.201 | 0.206 | 0.219 | 0.156 |
| 300 | 0.279 | 0.259 | 0.308 | 0.322 | 0.255 |
| 600 | 0.366 | 0.346 | 0.363 | 0.450 | 0.346 |

#### Third-order force constants

Each atom of the primitive cell was moved by ±0.03 Å along each axis, together with each atom within 5.89 Å of it, in a supercell of 144 atoms. That took 57,024 supercells. From the force F on a third atom, Φ = −[F(+,+) − F(+,−) − F(−,+) + F(−,−)]/(4h²), where h is the step. The constants were kept for the 34,716 ordered sets of three atoms, the first in the primitive cell, that all lie within that range of one another. They should not depend on the order of the three, and averaging over the orders changed them by 0.95%. They should also sum to zero over any one atom, since moving the whole crystal costs nothing. The cut-off breaks that rule slightly, and restoring it changed them by 1.19%.

#### Widths

A mode decays into two others, or merges with one, at a rate given by the golden rule, and its width is that rate over 2π. The sum runs over a mesh of 180 wave vectors, of which 91 are distinct, with tetrahedra for the conservation of energy. Natural isotopes add a width that doesn't depend on temperature. Widths here are full widths in THz, and a lifetime is τ = 1/(2π × width). These are the optical modes at Γ. The rule fails for a mode that is wider than its frequency, and overstates the isotopes' width in a flat branch. No separate long-range electric term is added to the phonons, so the splitting of longitudinal from transverse optical modes is missing at Γ and rough near it.

| Mode | THz | Width at 100 K | 300 K | 600 K | From isotopes | Lifetime at 300 K (ps) |
| --- | --- | --- | --- | --- | --- | --- |
| 4 | 1.15 | 0.0135 | 0.0475 | 0.0971 | 0.0001 | 3.34 |
| 5 | 1.26 | 0.0237 | 0.0817 | 0.1661 | 0.0002 | 1.94 |
| 6 | 1.48 | 0.0099 | 0.0350 | 0.0713 | 0.0002 | 4.52 |
| 7 | 1.49 | 0.0187 | 0.0694 | 0.1422 | 0.0001 | 2.29 |
| 8 | 1.51 | 0.0111 | 0.0396 | 0.0808 | 0.0002 | 4.00 |
| 9 | 1.58 | 0.0111 | 0.0408 | 0.0835 | 0.0002 | 3.89 |
| 10 | 1.60 | 0.0165 | 0.0592 | 0.1213 | 0.0002 | 2.68 |
| 11 | 1.66 | 0.0123 | 0.0438 | 0.0898 | 0.0002 | 3.61 |
| 12 | 1.67 | 0.0097 | 0.0360 | 0.0737 | 0.0003 | 4.40 |
| 13 | 1.80 | 0.0169 | 0.0592 | 0.1207 | 0.0003 | 2.68 |
| 14 | 1.94 | 0.0164 | 0.0613 | 0.1263 | 0.0003 | 2.58 |
| 15 | 2.08 | 0.0097 | 0.0356 | 0.0730 | 0.0005 | 4.40 |
| 16 | 2.11 | 0.0103 | 0.0382 | 0.0783 | 0.0007 | 4.09 |
| 17 | 2.13 | 0.0185 | 0.0655 | 0.1334 | 0.0006 | 2.41 |
| 18 | 2.33 | 0.0128 | 0.0472 | 0.0967 | 0.0006 | 3.33 |
| 19 | 2.35 | 0.0137 | 0.0490 | 0.1000 | 0.0008 | 3.19 |
| 20 | 2.42 | 0.0145 | 0.0493 | 0.1002 | 0.0008 | 3.18 |
| 21 | 2.43 | 0.0147 | 0.0517 | 0.1054 | 0.0006 | 3.04 |
| 22 | 2.47 | 0.0328 | 0.1164 | 0.2374 | 0.0011 | 1.36 |
| 23 | 2.69 | 0.0394 | 0.1363 | 0.2782 | 0.0008 | 1.16 |
| 24 | 2.73 | 0.0174 | 0.0630 | 0.1291 | 0.0010 | 2.49 |
| 25 | 2.74 | 0.0428 | 0.1457 | 0.2961 | 0.0014 | 1.08 |
| 26 | 2.77 | 0.0151 | 0.0547 | 0.1132 | 0.0005 | 2.88 |
| 27 | 3.08 | 0.0232 | 0.0789 | 0.1602 | 0.0015 | 1.98 |
| 28 | 3.09 | 0.0230 | 0.0797 | 0.1623 | 0.0013 | 1.97 |
| 29 | 3.11 | 0.0553 | 0.1876 | 0.3811 | 0.0019 | 0.840 |
| 30 | 3.13 | 0.0549 | 0.1832 | 0.3713 | 0.0017 | 0.861 |
| 31 | 3.26 | 0.0225 | 0.0786 | 0.1602 | 0.0008 | 2.01 |
| 32 | 3.33 | 0.0260 | 0.0924 | 0.1892 | 0.0015 | 1.70 |
| 33 | 3.52 | 0.0351 | 0.1159 | 0.2348 | 0.0021 | 1.35 |
| 34 | 3.57 | 0.0329 | 0.1178 | 0.2432 | 0.0013 | 1.34 |
| 35 | 3.62 | 0.0356 | 0.1312 | 0.2709 | 0.0020 | 1.19 |
| 36 | 3.68 | 0.0308 | 0.1036 | 0.2116 | 0.0048 | 1.47 |
| 37 | 3.79 | 0.0342 | 0.1217 | 0.2524 | 0.0038 | 1.27 |
| 38 | 3.80 | 0.0529 | 0.1690 | 0.3423 | 0.0026 | 0.928 |
| 39 | 3.95 | 0.0416 | 0.1389 | 0.2836 | 0.0029 | 1.12 |
| 40 | 4.00 | 0.0448 | 0.1516 | 0.3100 | 0.0012 | 1.04 |
| 41 | 4.21 | 0.0377 | 0.1186 | 0.2393 | 0.0074 | 1.26 |
| 42 | 4.30 | 0.0442 | 0.1458 | 0.2955 | 0.0020 | 1.08 |
| 43 | 4.43 | 0.0585 | 0.1874 | 0.3803 | 0.0003 | 0.848 |
| 44 | 4.44 | 0.0493 | 0.1614 | 0.3288 | 0.0012 | 0.979 |
| 45 | 4.54 | 0.0589 | 0.2019 | 0.4151 | 0.0009 | 0.785 |
| 46 | 4.55 | 0.0478 | 0.1540 | 0.3120 | 0.0017 | 1.02 |
| 47 | 4.75 | 0.0659 | 0.2161 | 0.4404 | 0.0035 | 0.725 |
| 48 | 4.85 | 0.0482 | 0.1485 | 0.3010 | 0.0046 | 1.04 |
| 49 | 4.89 | 0.0607 | 0.1824 | 0.3662 | 0.0033 | 0.857 |
| 50 | 4.91 | 0.0708 | 0.2165 | 0.4360 | 0.0035 | 0.724 |
| 51 | 4.95 | 0.0751 | 0.2398 | 0.4914 | 0.0020 | 0.658 |
| 52 | 5.10 | 0.0692 | 0.2170 | 0.4419 | 0.0016 | 0.728 |
| 53 | 5.19 | 0.0484 | 0.1413 | 0.2825 | 0.0041 | 1.09 |
| 54 | 5.21 | 0.0851 | 0.2565 | 0.5153 | 0.0039 | 0.611 |
| 55 | 5.26 | 0.0504 | 0.1508 | 0.3033 | 0.0033 | 1.03 |
| 56 | 5.31 | 0.0432 | 0.1410 | 0.2909 | 0.0055 | 1.09 |
| 57 | 5.42 | 0.0846 | 0.2534 | 0.5099 | 0.0048 | 0.616 |
| 58 | 5.43 | 0.0533 | 0.1561 | 0.3137 | 0.0061 | 0.981 |
| 59 | 5.53 | 0.0708 | 0.2034 | 0.4059 | 0.0044 | 0.766 |
| 60 | 5.65 | 0.0782 | 0.2408 | 0.4891 | 0.0024 | 0.655 |
| 61 | 5.77 | 0.1034 | 0.3014 | 0.6037 | 0.0013 | 0.526 |
| 62 | 5.88 | 0.0565 | 0.1996 | 0.4245 | 0.0036 | 0.783 |
| 63 | 5.89 | 0.0701 | 0.2123 | 0.4301 | 0.0040 | 0.736 |
| 64 | 6.06 | 0.0606 | 0.1753 | 0.3512 | 0.0026 | 0.895 |
| 65 | 6.10 | 0.0439 | 0.1510 | 0.3162 | 0.0016 | 1.04 |
| 66 | 6.18 | 0.0447 | 0.1400 | 0.2841 | 0.0023 | 1.12 |
| 67 | 6.26 | 0.0556 | 0.1667 | 0.3365 | 0.0026 | 0.940 |
| 68 | 6.42 | 0.0826 | 0.2300 | 0.4574 | 0.0042 | 0.679 |
| 69 | 6.49 | 0.0636 | 0.1836 | 0.3685 | 0.0020 | 0.857 |
| 70 | 6.71 | 0.0703 | 0.1986 | 0.3978 | 0.0008 | 0.798 |
| 71 | 6.96 | 0.0705 | 0.2116 | 0.4302 | 0.0086 | 0.723 |
| 72 | 6.98 | 0.0792 | 0.2236 | 0.4486 | 0.0120 | 0.676 |
| 73 | 7.03 | 0.0727 | 0.2388 | 0.4994 | 0.0058 | 0.651 |
| 74 | 7.23 | 0.0672 | 0.2114 | 0.4349 | 0.0016 | 0.747 |
| 75 | 7.39 | 0.0890 | 0.2559 | 0.5139 | 0.0042 | 0.612 |
| 76 | 7.51 | 0.0981 | 0.2821 | 0.5669 | 0.0092 | 0.546 |
| 77 | 8.02 | 0.0404 | 0.1169 | 0.2379 | 0.0101 | 1.25 |
| 78 | 8.03 | 0.0560 | 0.1805 | 0.3786 | 0.0062 | 0.852 |
| 79 | 8.08 | 0.0241 | 0.0618 | 0.1220 | 0.2316 | 0.542 |
| 80 | 8.11 | 0.0268 | 0.0673 | 0.1325 | 0.2334 | 0.529 |
| 81 | 8.18 | 0.0519 | 0.1617 | 0.3361 | 0.0474 | 0.761 |
| 82 | 8.24 | 0.0510 | 0.1420 | 0.2869 | 0.3751 | 0.308 |
| 83 | 8.27 | 0.0558 | 0.1658 | 0.3408 | 0.0042 | 0.937 |
| 84 | 8.50 | 0.0639 | 0.2046 | 0.4293 | 0.0015 | 0.772 |
| 85 | 8.56 | 0.0855 | 0.2882 | 0.6117 | 0.0024 | 0.548 |
| 86 | 8.73 | 0.1130 | 0.3231 | 0.6554 | 0.0008 | 0.491 |
| 87 | 8.80 | 0.0983 | 0.2947 | 0.6081 | 0.0010 | 0.538 |
| 88 | 9.54 | 0.0423 | 0.1030 | 0.2024 | 0.0608 | 0.971 |
| 89 | 9.76 | 0.0722 | 0.2065 | 0.4214 | 0.0048 | 0.753 |
| 90 | 9.91 | 0.0652 | 0.1860 | 0.3776 | 0.0043 | 0.836 |
| 91 | 10.73 | 0.1110 | 0.3756 | 0.7887 | 0.0000 | 0.424 |
| 92 | 10.82 | 0.1180 | 0.3853 | 0.8074 | 0.0010 | 0.412 |
| 93 | 12.20 | 0.1456 | 0.4613 | 0.9580 | 0.0130 | 0.336 |
| 94 | 12.26 | 0.1364 | 0.4383 | 0.9137 | 0.0151 | 0.351 |
| 95 | 12.44 | 0.1321 | 0.3977 | 0.8192 | 0.0000 | 0.400 |
| 96 | 12.46 | 0.1116 | 0.3387 | 0.6977 | 0.0032 | 0.466 |
| 97 | 14.45 | 0.1064 | 0.3184 | 0.6555 | 0.0159 | 0.476 |
| 98 | 14.56 | 0.1268 | 0.3616 | 0.7379 | 0.0064 | 0.432 |
| 99 | 16.57 | 0.4449 | 0.9064 | 1.7180 | 0.0000 | 0.176 |
| 100 | 16.59 | 0.3480 | 0.7318 | 1.3970 | 0.0027 | 0.217 |
| 101 | 18.20 | 0.3758 | 0.7316 | 1.3698 | 0.0515 | 0.203 |
| 102 | 18.53 | 0.3492 | 0.6671 | 1.2408 | 0.0089 | 0.235 |
| 103 | 18.89 | 0.2181 | 0.4689 | 0.8945 | 0.0080 | 0.334 |
| 104 | 19.49 | 0.3130 | 0.5499 | 1.0021 | 0.0050 | 0.287 |
| 105 | 20.31 | 0.2249 | 0.4313 | 0.7977 | 0.0304 | 0.345 |
| 106 | 20.31 | 0.2219 | 0.4228 | 0.7809 | 0.0277 | 0.353 |
| 107 | 20.97 | 0.2373 | 0.3983 | 0.7141 | 0.0489 | 0.356 |
| 108 | 21.36 | 0.2380 | 0.4383 | 0.8017 | 0.0046 | 0.359 |

Over the whole mesh at 300 K, with the branches numbered by frequency and the means weighted by heat capacity:

| Branch | Mean THz | Heat capacity (kJ/(m³ K)) | Mean speed (km/s) | Mean width (THz) | Particle conductivity (mW/(m K)) |
| --- | --- | --- | --- | --- | --- |
| 1 | 0.96 | 20.0 | 1.019 | 0.0462 | 98.0 |
| 2 | 1.08 | 19.9 | 1.046 | 0.0472 | 108.6 |
| 3 | 1.24 | 19.9 | 0.855 | 0.0502 | 73.8 |
| 4 | 1.37 | 20.0 | 0.683 | 0.0480 | 16.6 |
| 5 | 1.48 | 20.0 | 0.716 | 0.0459 | 17.0 |
| 6 | 1.59 | 20.0 | 0.654 | 0.0473 | 13.5 |
| 7 | 1.68 | 20.0 | 0.657 | 0.0500 | 12.9 |
| 8 | 1.76 | 20.0 | 0.682 | 0.0517 | 12.8 |
| 9 | 1.85 | 20.0 | 0.708 | 0.0507 | 16.0 |
| 10 | 1.92 | 19.9 | 0.634 | 0.0542 | 12.8 |
| 11 | 1.98 | 19.9 | 0.630 | 0.0526 | 11.8 |
| 12 | 2.05 | 19.9 | 0.709 | 0.0601 | 12.3 |
| 13 | 2.12 | 19.9 | 0.638 | 0.0665 | 9.0 |
| 14 | 2.18 | 19.9 | 0.584 | 0.0656 | 7.6 |
| 15 | 2.24 | 19.9 | 0.674 | 0.0599 | 11.8 |
| 16 | 2.30 | 19.9 | 0.603 | 0.0650 | 8.0 |
| 17 | 2.37 | 19.9 | 0.542 | 0.0697 | 5.8 |
| 18 | 2.43 | 19.9 | 0.488 | 0.0708 | 5.0 |
| 19 | 2.48 | 19.8 | 0.486 | 0.0810 | 4.5 |
| 20 | 2.54 | 19.8 | 0.523 | 0.0803 | 4.9 |
| 21 | 2.60 | 19.8 | 0.493 | 0.0837 | 3.8 |
| 22 | 2.67 | 19.8 | 0.537 | 0.0906 | 4.2 |
| 23 | 2.75 | 19.8 | 0.494 | 0.0964 | 3.4 |
| 24 | 2.82 | 19.8 | 0.467 | 0.1078 | 2.8 |
| 25 | 2.89 | 19.7 | 0.486 | 0.1106 | 3.1 |
| 26 | 2.96 | 19.7 | 0.444 | 0.1079 | 2.8 |
| 27 | 3.02 | 19.7 | 0.475 | 0.1042 | 4.1 |
| 28 | 3.09 | 19.7 | 0.444 | 0.1181 | 2.8 |
| 29 | 3.18 | 19.7 | 0.498 | 0.1248 | 3.1 |
| 30 | 3.27 | 19.7 | 0.488 | 0.1188 | 3.3 |
| 31 | 3.34 | 19.6 | 0.435 | 0.1214 | 2.3 |
| 32 | 3.41 | 19.6 | 0.460 | 0.1213 | 2.7 |
| 33 | 3.50 | 19.6 | 0.470 | 0.1211 | 2.5 |
| 34 | 3.60 | 19.6 | 0.463 | 0.1227 | 2.4 |
| 35 | 3.69 | 19.5 | 0.327 | 0.1339 | 1.2 |
| 36 | 3.76 | 19.5 | 0.400 | 0.1239 | 1.8 |
| 37 | 3.84 | 19.5 | 0.424 | 0.1291 | 2.0 |
| 38 | 3.92 | 19.5 | 0.403 | 0.1376 | 1.6 |
| 39 | 4.01 | 19.4 | 0.449 | 0.1378 | 2.0 |
| 40 | 4.12 | 19.4 | 0.431 | 0.1525 | 1.5 |
| 41 | 4.22 | 19.4 | 0.355 | 0.1712 | 1.0 |
| 42 | 4.31 | 19.3 | 0.295 | 0.1934 | 0.6 |
| 43 | 4.39 | 19.3 | 0.324 | 0.1927 | 0.7 |
| 44 | 4.55 | 19.2 | 0.372 | 0.1745 | 1.0 |
| 45 | 4.63 | 19.2 | 0.416 | 0.1718 | 1.4 |
| 46 | 4.69 | 19.2 | 0.303 | 0.1597 | 0.8 |
| 47 | 4.75 | 19.2 | 0.288 | 0.1629 | 0.6 |
| 48 | 4.83 | 19.1 | 0.305 | 0.1665 | 0.8 |
| 49 | 4.92 | 19.1 | 0.326 | 0.1729 | 0.8 |
| 50 | 4.99 | 19.1 | 0.249 | 0.1591 | 0.5 |
| 51 | 5.06 | 19.0 | 0.224 | 0.1653 | 0.4 |
| 52 | 5.14 | 19.0 | 0.247 | 0.1846 | 0.4 |
| 53 | 5.21 | 19.0 | 0.287 | 0.1836 | 0.6 |
| 54 | 5.26 | 19.0 | 0.303 | 0.1934 | 0.6 |
| 55 | 5.32 | 18.9 | 0.301 | 0.2068 | 0.5 |
| 56 | 5.39 | 18.9 | 0.297 | 0.2028 | 0.6 |
| 57 | 5.44 | 18.9 | 0.340 | 0.2217 | 0.7 |
| 58 | 5.51 | 18.8 | 0.345 | 0.2004 | 0.8 |
| 59 | 5.60 | 18.8 | 0.452 | 0.2050 | 1.3 |
| 60 | 5.70 | 18.8 | 0.396 | 0.2166 | 1.0 |
| 61 | 5.81 | 18.7 | 0.403 | 0.1950 | 1.2 |
| 62 | 5.90 | 18.7 | 0.286 | 0.1915 | 0.6 |
| 63 | 5.99 | 18.6 | 0.353 | 0.1946 | 0.9 |
| 64 | 6.07 | 18.6 | 0.347 | 0.1703 | 0.9 |
| 65 | 6.14 | 18.6 | 0.242 | 0.1720 | 0.5 |
| 66 | 6.25 | 18.5 | 0.324 | 0.1928 | 0.6 |
| 67 | 6.32 | 18.5 | 0.299 | 0.1820 | 0.6 |
| 68 | 6.43 | 18.4 | 0.309 | 0.1987 | 0.5 |
| 69 | 6.53 | 18.4 | 0.278 | 0.1925 | 0.5 |
| 70 | 6.64 | 18.3 | 0.267 | 0.1914 | 0.4 |
| 71 | 6.85 | 18.2 | 0.511 | 0.2005 | 1.5 |
| 72 | 6.94 | 18.2 | 0.421 | 0.2127 | 1.2 |
| 73 | 7.07 | 18.1 | 0.315 | 0.2495 | 0.5 |
| 74 | 7.19 | 18.0 | 0.302 | 0.2586 | 0.5 |
| 75 | 7.48 | 17.9 | 0.279 | 0.2752 | 0.3 |
| 76 | 7.62 | 17.8 | 0.446 | 0.2403 | 0.9 |
| 77 | 7.84 | 17.7 | 0.329 | 0.2327 | 0.5 |
| 78 | 7.92 | 17.6 | 0.352 | 0.1905 | 0.8 |
| 79 | 8.08 | 17.5 | 0.087 | 0.3541 | 0.0 |
| 80 | 8.11 | 17.5 | 0.112 | 0.2205 | 0.1 |
| 81 | 8.15 | 17.5 | 0.128 | 0.2134 | 0.1 |
| 82 | 8.19 | 17.5 | 0.125 | 0.2466 | 0.1 |
| 83 | 8.24 | 17.4 | 0.133 | 0.5492 | 0.1 |
| 84 | 8.51 | 17.3 | 0.601 | 0.2586 | 1.5 |
| 85 | 8.63 | 17.2 | 0.591 | 0.2863 | 1.4 |
| 86 | 9.18 | 16.8 | 1.087 | 0.1966 | 8.0 |
| 87 | 9.27 | 16.8 | 0.909 | 0.2003 | 4.8 |
| 88 | 9.58 | 16.6 | 0.401 | 0.3186 | 1.4 |
| 89 | 10.02 | 16.3 | 0.853 | 0.2608 | 3.5 |
| 90 | 10.16 | 16.2 | 0.760 | 0.2541 | 3.2 |
| 91 | 11.29 | 15.4 | 1.774 | 0.3869 | 9.7 |
| 92 | 11.41 | 15.3 | 1.644 | 0.3672 | 9.9 |
| 93 | 12.19 | 14.8 | 0.352 | 0.4538 | 0.3 |
| 94 | 12.26 | 14.7 | 0.289 | 0.4504 | 0.2 |
| 95 | 12.86 | 14.3 | 1.330 | 0.4031 | 5.0 |
| 96 | 12.98 | 14.2 | 2.040 | 0.4029 | 13.2 |
| 97 | 14.93 | 12.7 | 3.038 | 0.5026 | 15.0 |
| 98 | 15.13 | 12.6 | 3.310 | 0.5962 | 17.2 |
| 99 | 16.94 | 11.3 | 0.712 | 0.7383 | 0.5 |
| 100 | 16.99 | 11.2 | 0.725 | 0.7143 | 0.6 |
| 101 | 18.19 | 10.4 | 0.478 | 0.7930 | 0.2 |
| 102 | 18.32 | 10.3 | 0.622 | 0.7604 | 0.4 |
| 103 | 18.95 | 9.8 | 0.899 | 0.4838 | 1.1 |
| 104 | 19.25 | 9.6 | 0.820 | 0.4533 | 0.9 |
| 105 | 20.12 | 9.0 | 0.413 | 0.4683 | 0.2 |
| 106 | 20.20 | 9.0 | 0.366 | 0.4774 | 0.2 |
| 107 | 21.00 | 8.5 | 0.307 | 0.4770 | 0.1 |
| 108 | 21.17 | 8.4 | 0.409 | 0.4439 | 0.2 |

The heat capacity comes to 1.92 MJ/(m³ K), and the last column to 0.643 W/(m K). The mean mode moves at 0.54 km/s and has a width of 0.19 THz, against a mean spacing between branches of 21.41/108 = 0.20 THz. Weighted by the particle conductivity, the median speed is 1.59 km/s, the median lifetime 3.9 ps and the median mean free path 4.3 nm.

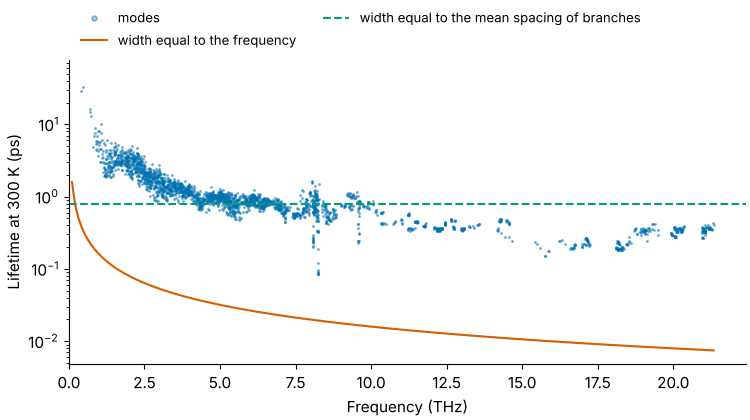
The lifetimes at 300 K of 2,500 modes of S9, picked at random from the mesh's distinct wave vectors. Modes below the dashed line overlap their neighbours, as do some above it where branches crowd. Below the solid line a mode would hardly oscillate, and none of those drawn lies there.

#### The conductivity

Conductivities are in W/(m K). x, y and z are the Cartesian axes in which the conventional cell's unit vectors are a = (1.000, 0.002, −0.005), b = (−0.075, 0.997, −0.002), c = (−0.072, −0.305, 0.950).

| T (K) | xx | yy | zz | yz | xz | xy | Mean as particles | Mean between branches | Mean in total | Width ÷ frequency, capped at 100%, mean by heat capacity |
| --- | --- | --- | --- | --- | --- | --- | --- | --- | --- | --- |
| 50 | 6.472 | 3.115 | 3.574 | 0.110 | −0.018 | 0.067 | 4.338 | 0.049 | 4.387 | 0.4% |
| 100 | 2.999 | 1.344 | 1.561 | 0.037 | 0.016 | 0.021 | 1.823 | 0.145 | 1.968 | 1.0% |
| 150 | 2.239 | 0.935 | 1.096 | 0.025 | 0.018 | 0.012 | 1.215 | 0.208 | 1.423 | 1.5% |
| 200 | 1.899 | 0.758 | 0.894 | 0.020 | 0.018 | 0.009 | 0.933 | 0.251 | 1.184 | 2.1% |
| 300 | 1.540 | 0.601 | 0.709 | 0.017 | 0.018 | 0.006 | 0.643 | 0.307 | 0.950 | 3.2% |
| 400 | 1.344 | 0.531 | 0.623 | 0.014 | 0.017 | 0.003 | 0.491 | 0.341 | 0.833 | 4.2% |
| 500 | 1.220 | 0.493 | 0.574 | 0.013 | 0.016 | 0.002 | 0.397 | 0.365 | 0.762 | 5.3% |
| 600 | 1.135 | 0.470 | 0.543 | 0.012 | 0.015 | 0.001 | 0.333 | 0.383 | 0.716 | 6.4% |
| 750 | 1.046 | 0.450 | 0.514 | 0.011 | 0.015 | 0.000 | 0.267 | 0.403 | 0.670 | 7.9% |
| 900 | 0.985 | 0.439 | 0.497 | 0.010 | 0.014 | −0.001 | 0.224 | 0.417 | 0.641 | 9.5% |

At 300 K the principal values are 0.599, 0.711 and 1.54, and the terms between branches give 32% of the mean. From 300 to 600 K the mean goes as T to the power −0.41, where particles with a classical heat capacity would give −1. The value at 50 K hangs on few modes, and is the least sure.

With the heat capacity C, the mean conductivity gives the diffusivity κ/C, which sets how fast a change of temperature spreads, and the effusivity √(κC), which sets how much heat a surface takes up.

| T (K) | κ (W/(m K)) | C (MJ/(m³ K)) | Diffusivity (mm²/s) | Effusivity (W √s/(m² K)) |
| --- | --- | --- | --- | --- |
| 100 | 1.97 | 1.20 | 1.64 | 1540 |
| 300 | 0.950 | 1.92 | 0.495 | 1350 |
| 600 | 0.716 | 2.10 | 0.342 | 1220 |

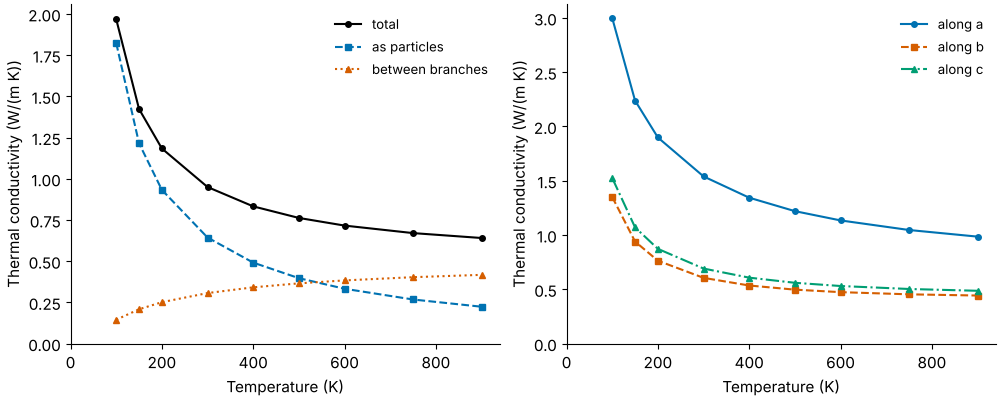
The lattice's thermal conductivity of S9, from the first run (on a mesh, with Lorentzian lines), as the mean over directions with its two parts (left), and in total along the conventional cell's axes (right).

#### Which phonons carry it

| Frequency (THz) | Particle conductivity at 300 K (mW/(m K)) |
| --- | --- |
| 0.00 to 1.07 | 247.1 |
| 1.07 to 2.14 | 174.0 |
| 2.14 to 3.21 | 71.5 |
| 3.21 to 4.28 | 24.3 |
| 4.28 to 5.36 | 9.6 |
| 5.36 to 6.43 | 9.8 |
| 6.43 to 7.50 | 5.4 |
| 7.50 to 8.57 | 3.9 |
| 8.57 to 9.64 | 16.1 |
| 9.64 to 10.71 | 6.7 |
| 10.71 to 11.78 | 19.5 |
| 11.78 to 12.85 | 9.1 |
| 12.85 to 13.92 | 9.6 |
| 13.92 to 14.99 | 19.5 |
| 14.99 to 16.07 | 10.7 |
| 16.07 to 17.14 | 3.1 |
| 17.14 to 18.21 | 0.2 |
| 18.21 to 19.28 | 2.0 |
| 19.28 to 20.35 | 0.8 |
| 20.35 to 21.42 | 0.4 |

| Mean free path up to (nm) | Share of the particle conductivity |
| --- | --- |
| 0.24 | 1.1% |
| 0.48 | 4.9% |
| 0.96 | 13.5% |
| 1.9 | 31.5% |
| 3.9 | 47.4% |
| 7.7 | 58.7% |
| 15 | 68.9% |
| 31 | 76.2% |
| 62 | 90.9% |

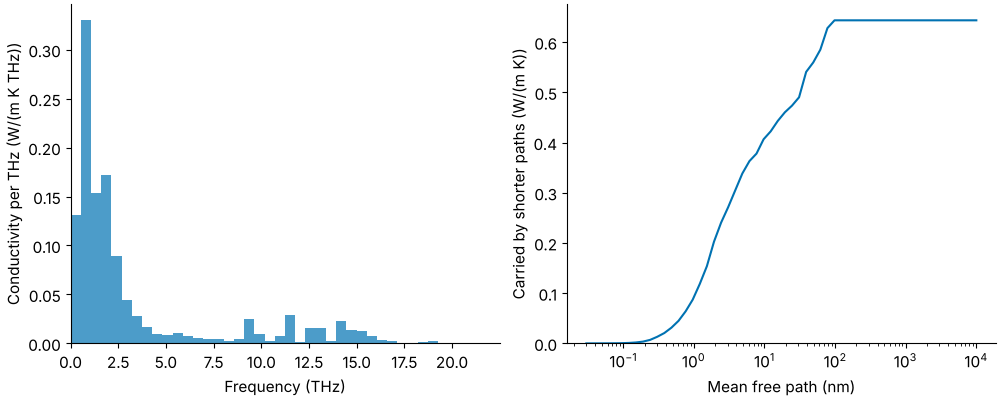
Which phonons of S9 carry the particle part of the conductivity at 300 K, by frequency (left) and accumulated over mean free path (right). Half of it comes from under 1.6 THz, and half from paths shorter than 4.3 nm.

Walls a distance L apart add a rate of about v/L to each mode. This is the mean conductivity with them, taking the terms between branches as unchanged, beside that of an isotopically pure crystal.

| T (K) | Large crystal | L = 10 nm | L = 30 nm | L = 100 nm | L = 1,000 nm | No isotopes |
| --- | --- | --- | --- | --- | --- | --- |
| 100 | 1.97 | 0.741 | 1.06 | 1.41 | 1.85 | 2.00 |
| 300 | 0.950 | 0.691 | 0.790 | 0.874 | 0.939 | 0.955 |
| 600 | 0.716 | 0.620 | 0.663 | 0.694 | 0.713 | 0.718 |

#### Convergence

At 300 K, as means over directions in W/(m K):

| Run | Wave vectors | Range of the constants (Å) | As particles | Between branches | Total |
| --- | --- | --- | --- | --- | --- |
| Main | 180 | 5.89 | 0.643 | 0.307 | 0.950 |
| Coarser mesh | 54 | 5.89 | 0.528 | 0.319 | 0.847 |
| Coarser mesh and shorter range | 54 | 4.83 | 0.537 | 0.318 | 0.854 |

The runs' differences give an error bar on the mean at 300 K. Where the finer mesh gives more, what a mesh misses is taken to go as its spacing.

| Source | Arithmetic | Change (W/(m K)) |
| --- | --- | --- |
| Mesh, carried on to an endless one | (0.950 − 0.847)/(∛(180/54) − 1) | 0.209 |
| Range of the constants | 0.854 − 0.847 | 0.007 |

The root of the sum of their squares is 0.209 W/(m K).

A finite mesh misses the longest sound waves, and relaxation times treat collisions that keep the crystal momentum as if they resisted the flow. Both tend to make the value too low, and leaving out four-phonon scattering and defects makes it too high.

### The polymorph's values

At 300 K the mean is 0.95 ± 0.21 W/(m K). That bar is the mean's alone, and covers the mesh and the range of the third-order constants, but those constants weren't tested against DFT for S9. It doesn't cover the harmonic supercell's size, four-phonon scattering, the shift of frequencies with temperature or defects, which may matter more.

At 300 K S9 conducts 1.54, 0.605 and 0.691 W/(m K) along its conventional axes a, b and c. Half of its particle part comes from mean free paths under 4.3 nm, and grains of 30 nm would bring the mean down to 0.790 W/(m K).

In S9 a coarser mesh changes the value at 300 K by −11%, so it isn't converged to better than that. The potential has no spins, so magnetic order, its heat capacity and its coupling to the lattice are left out. For Mn in S9 45% of the rms force isn't harmonic at 600 K, so that element's motion is rough from there. No separate long-range electric term is added to the phonons, so the splitting of longitudinal from transverse optical modes is missing at Γ and rough near it. The values are for a perfect crystal, and assume that the phase survives at each temperature.

The mesh misses the longest sound waves, which its part of the bar doesn't cover. In other structures that left the conductivity too low as a rule, most of all when cold. The Lorentzian lines also overstate the terms between branches, by up to 1% of the mean at 300 K in a rough test with damped oscillators, and by more when hot.

## Inelastic neutron scattering of polymorph S9

The phonons here are calculated in the learned interatomic potential that was used for the structure search.

A neutron that creates a phonon loses that phonon's energy, so the scattering at each momentum transfer Q maps the spectrum. For one mode of angular frequency ω and eigenvector e, the strength is |Σ b·exp(−Q·U·Q/2)·(Q·e)/√m|²·(n + 1)·ħ/(2ω). Σ runs over the primitive cell's N atoms, b is the natural element's coherent scattering length in pymatgen's table, U the atom's mean square displacement, m its mass and n the mode's occupation. The dynamical matrix is taken at Q with the atoms' positions in its phases, so e already holds the phase factor through which the atoms interfere. S(Q, E) is the sum of the strengths in an energy bin, averaged over the directions of Q, and divided by N and by the bin's width. Modes under 0.1 THz are left out.

### Polymorph S9

The phonons are the learned potential's, from a supercell of 2160 atoms. In each of 40 shells of Q, 0.25 1/Å thick, 100 vectors were drawn at random. The table gives S(Q, E) in thousandths of fm² per meV and atom, averaged over ranges of Q in 1/Å. Empty rows are skipped. Below the optical modes the scattering comes from few of the vectors, and is the least sure. Warming fills the low modes, but its thermal factor also weakens every one-phonon line, so the warm spectrum can lie under the cold one at high energies.

| Energy (meV) | 20 K, Q 0 to 2 | 20 K, Q 2 to 4 | 20 K, Q 4 to 6 | 20 K, Q 6 to 8 | 20 K, Q 8 to 10 | 300 K, Q 2 to 10 |
| --- | --- | --- | --- | --- | --- | --- |
| 0.0 to 2.3 | 0.6 | 4.4 | 11.9 | 21.6 | 54.7 | 131.9 |
| 2.3 to 4.6 | 1.8 | 21.3 | 46.9 | 95.2 | 155.0 | 314.3 |
| 4.6 to 6.9 | 6.6 | 47.3 | 120.1 | 210.9 | 354.3 | 487.3 |
| 6.9 to 9.2 | 6.1 | 46.8 | 115.6 | 211.5 | 339.7 | 374.1 |
| 9.2 to 11.5 | 6.7 | 45.4 | 115.5 | 210.4 | 323.0 | 305.8 |
| 11.5 to 13.8 | 4.8 | 30.9 | 79.2 | 142.6 | 224.2 | 180.9 |
| 13.8 to 16.1 | 3.4 | 22.9 | 59.0 | 107.0 | 172.8 | 124.3 |
| 16.1 to 18.4 | 2.1 | 17.5 | 43.0 | 80.9 | 129.9 | 84.5 |
| 18.4 to 20.7 | 1.7 | 15.9 | 44.3 | 77.3 | 118.7 | 70.9 |
| 20.7 to 23.0 | 1.7 | 19.6 | 50.7 | 93.3 | 134.4 | 79.3 |
| 23.0 to 25.3 | 1.2 | 13.0 | 34.4 | 61.3 | 88.8 | 51.2 |
| 25.3 to 27.6 | 1.2 | 12.8 | 34.6 | 60.3 | 83.3 | 47.8 |
| 27.6 to 29.9 | 1.2 | 8.5 | 24.6 | 42.9 | 65.6 | 33.9 |
| 29.9 to 32.2 | 0.9 | 6.9 | 16.3 | 29.8 | 44.6 | 23.1 |
| 32.2 to 34.5 | 2.6 | 13.6 | 37.5 | 70.7 | 103.2 | 47.5 |
| 34.5 to 36.8 | 0.8 | 5.4 | 13.8 | 23.9 | 38.5 | 18.6 |
| 36.8 to 39.1 | 0.8 | 4.5 | 11.5 | 22.0 | 32.2 | 15.6 |
| 39.1 to 41.4 | 1.2 | 4.6 | 13.8 | 26.1 | 36.4 | 17.5 |
| 41.4 to 43.7 | 0.5 | 2.4 | 6.8 | 10.1 | 15.8 | 7.6 |
| 43.7 to 46.0 | 0.2 | 1.2 | 3.0 | 5.9 | 9.1 | 4.2 |
| 46.0 to 48.3 | 0.4 | 2.4 | 5.8 | 11.4 | 15.9 | 7.8 |
| 48.3 to 50.6 | 0.5 | 4.4 | 10.3 | 18.9 | 29.0 | 13.6 |
| 50.6 to 52.9 | 0.7 | 4.8 | 12.3 | 20.8 | 26.0 | 13.9 |
| 52.9 to 55.2 | 0.3 | 1.9 | 5.2 | 7.4 | 13.9 | 6.0 |
| 55.2 to 57.6 | 0.1 | 0.4 | 0.9 | 1.6 | 2.5 | 1.1 |
| 57.6 to 59.9 | 0.3 | 1.3 | 3.7 | 5.7 | 9.3 | 4.1 |
| 59.9 to 62.2 | 0.1 | 0.6 | 1.3 | 2.9 | 4.4 | 1.9 |
| 62.2 to 64.5 | 0.1 | 0.5 | 0.7 | 1.5 | 2.8 | 1.1 |
| 64.5 to 66.8 | 0.1 | 0.5 | 1.2 | 2.4 | 3.4 | 1.5 |
| 66.8 to 69.1 | 0.2 | 1.5 | 3.7 | 7.3 | 9.5 | 4.4 |
| 69.1 to 71.4 | 0.4 | 3.0 | 7.9 | 13.7 | 21.0 | 9.0 |
| 73.7 to 76.0 | 0.3 | 3.1 | 7.2 | 13.3 | 19.1 | 8.3 |
| 76.0 to 78.3 | 0.2 | 1.5 | 3.8 | 7.3 | 9.9 | 4.3 |
| 78.3 to 80.6 | 0.4 | 2.3 | 5.9 | 11.1 | 16.3 | 6.8 |
| 80.6 to 82.9 | 0.1 | 0.7 | 2.1 | 4.2 | 5.8 | 2.5 |
| 82.9 to 85.2 | 0.5 | 2.6 | 6.7 | 13.3 | 18.4 | 7.8 |
| 85.2 to 87.5 | 0.6 | 2.4 | 6.0 | 12.0 | 19.3 | 7.4 |
| 87.5 to 89.8 | 0.2 | 0.7 | 2.3 | 3.9 | 6.0 | 2.4 |

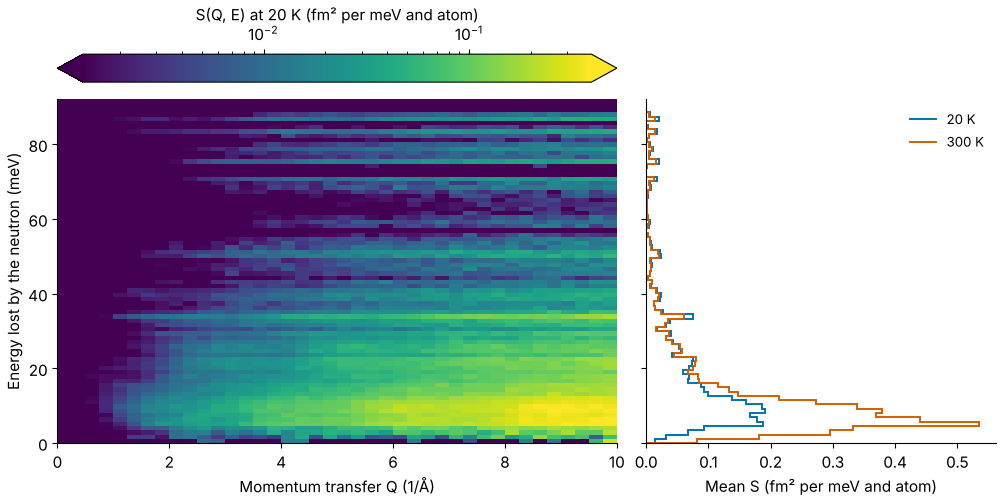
The coherent one-phonon scattering by a powder of S9 at 20 K (left, on a logarithmic scale), and its mean over Q from 2 to 10 1/Å at two temperatures (right). The speckle comes from sampling 100 vectors in each shell of Q.

These are the peaks of the mean spectrum at 20 K. A peak is a bin, 1.15 meV wide, that stands over three combined standard errors above the dip between it and any higher one. The search starts after the first bin that lies wholly above 0.1 THz, and at most the ten highest are listed.

| Energy (meV) | THz | S (fm² per meV and atom) | Standard error of S over ten batches of directions |
| --- | --- | --- | --- |
| 5.2 | 1.25 | 0.1884 | ±0.0033 |
| 8.6 | 2.09 | 0.1901 | ±0.0030 |
| 22.4 | 5.43 | 0.0752 | ±0.0009 |
| 24.7 | 5.98 | 0.0566 | ±0.0010 |
| 29.4 | 7.10 | 0.0398 | ±0.0009 |
| 34.0 | 8.21 | 0.0745 | ±0.0011 |
| 39.7 | 9.60 | 0.0231 | ±0.0006 |
| 50.1 | 12.11 | 0.0235 | ±0.0008 |
| 75.4 | 18.23 | 0.0206 | ±0.0006 |
| 86.9 | 21.01 | 0.0198 | ±0.0004 |

### Limits

As a test, six supercells were drawn from the harmonic phonons' own distribution of displacements, with zero-point motion. This is the rms force that the harmonic constants miss in them, as a share of the whole, at the first of 100, 300 and 600 K where it passes 40%. The test's supercell is smaller than the phonons', and has harmonic constants of its own. A large share need not shift an element's mean frequency much.

| T (K) | All atoms of S9 | O | Ti | Mn | Se |
| --- | --- | --- | --- | --- | --- |
| 600 | 37% | 35% | 36% | 45% | 35% |

The bars cover the sampling alone. Incoherent scattering, absorption, scattering by several phonons and the modes' widths are left out, as is which Q and E an instrument can reach. For Mn in S9 45% of the rms force isn't harmonic at 600 K, so that element's motion is rough from there. No separate long-range electric term is added to the phonons, so the splitting of longitudinal from transverse optical modes is missing at Γ and rough near it. The potential has no spins, and magnetic scattering is left out.

## Powder patterns and thermal motion of polymorph S9

DFT here is VASP in r²SCAN+rVV10.

The phonons here are calculated in the learned interatomic potential that was used for the structure search.

A powder pattern is how a laboratory would recognise the phase. The lines' places follow from the cell by Bragg's law, λ = 2d sin θ, and their strengths from the structure factor F = Σ f·exp(−2π² g·U·g)·exp(2πi g·r), summed over the atoms. Here g is the reciprocal vector of length 1/d, r an atom's place, U its tensor of mean square displacements, and f its scattering strength. For X-rays f starts at the atomic number and falls with sin θ/λ, and for neutrons it's a fixed length, which doesn't grow with the atomic number. Both come from standard tables for neutral, natural atoms. The wavelength is set to λ = 1.5406 Å (copper Kα₁) throughout.

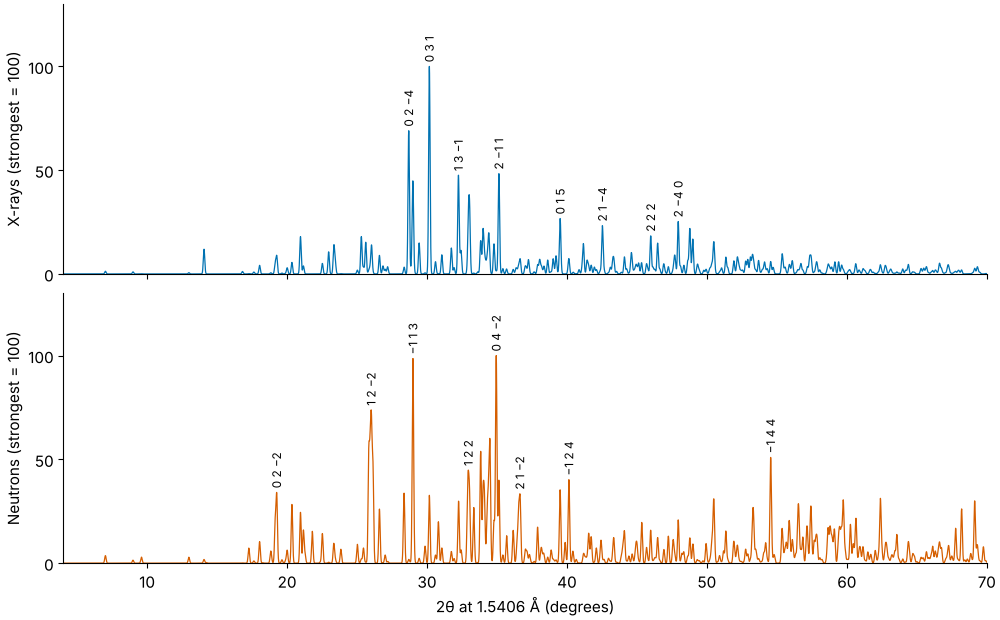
The calculated powder pattern of S9, for X-rays (top) and neutrons (bottom). Lines are given a full width of 0.12°, and some strong peaks are labelled, in the conventional cell of S9, by the reflection that adds the most at their top.

### Polymorph S9

DFT's static cell, in P-1, has a = 5.288, b = 10.336 and c = 13.191 Å, with α = 107.2°, β = 93.8° and γ = 94.5°. The thermal strain comes from the learned potential's phonons in twelve strained cells. To first order it is the elastic compliance times Σ E·γ/V, where E is a mode's energy with its zero-point part, γ its Grüneisen tensor and V the volume. At 300 K that gives 0.38%, 0.03% and 0.24% along a, b and c. The cell then has a = 5.308, b = 10.339 and c = 13.223 Å, with α = 107.1°, β = 93.7° and γ = 94.5°, which is 0.7% larger in volume. The fractional coordinates are left as DFT's.

#### Thermal motion

An atom of mass m has U = Σ E·e·e*/(m·ω²), averaged over the mesh's wave vectors and summed over the branches, where E is a mode's energy with its zero-point part and e the atom's part of its eigenvector. These come from the learned potential's harmonic phonons, on a mesh of 12×6×6. A finite mesh misses a little of the longest waves' motion. At 300 K the distinct sites have the following, in Å², with B = 8π²U for the mean.

| Element and Wyckoff letter | x | y | z | Least U | Middle | Greatest | Mean U | B |
| --- | --- | --- | --- | --- | --- | --- | --- | --- |
| O i | 0.1470 | 0.6544 | 0.8051 | 0.0067 | 0.0082 | 0.0120 | 0.0090 | 0.71 |
| O i | 0.5663 | 0.8656 | 0.8042 | 0.0070 | 0.0078 | 0.0125 | 0.0091 | 0.72 |
| O i | 0.9687 | 0.1904 | 0.3039 | 0.0067 | 0.0080 | 0.0159 | 0.0102 | 0.80 |
| O i | 0.3760 | 0.3802 | 0.2969 | 0.0068 | 0.0072 | 0.0145 | 0.0095 | 0.75 |
| Ti i | 0.1402 | 0.2481 | 0.2056 | 0.0060 | 0.0070 | 0.0099 | 0.0076 | 0.60 |
| Ti i | 0.3441 | 0.7289 | 0.7109 | 0.0059 | 0.0078 | 0.0107 | 0.0082 | 0.64 |
| Mn i | 0.2264 | 0.5398 | 0.9024 | 0.0090 | 0.0134 | 0.0167 | 0.0130 | 1.03 |
| Mn i | 0.4829 | 0.9241 | 0.1112 | 0.0109 | 0.0132 | 0.0202 | 0.0148 | 1.17 |
| Mn i | 0.0472 | 0.1494 | 0.4491 | 0.0096 | 0.0127 | 0.0257 | 0.0160 | 1.26 |
| Mn i | 0.6343 | 0.4254 | 0.6087 | 0.0085 | 0.0145 | 0.0291 | 0.0174 | 1.37 |
| Se i | 0.8473 | 0.0617 | 0.0467 | 0.0066 | 0.0078 | 0.0157 | 0.0100 | 0.79 |
| Se i | 0.0080 | 0.1158 | 0.6441 | 0.0103 | 0.0134 | 0.0180 | 0.0139 | 1.10 |
| Se i | 0.6618 | 0.7011 | 0.9706 | 0.0084 | 0.0100 | 0.0124 | 0.0103 | 0.81 |
| Se i | 0.4505 | 0.1304 | 0.7043 | 0.0089 | 0.0116 | 0.0134 | 0.0113 | 0.89 |
| Se i | 0.1088 | 0.4655 | 0.5694 | 0.0108 | 0.0144 | 0.0229 | 0.0160 | 1.27 |
| Se i | 0.0352 | 0.6751 | 0.0808 | 0.0102 | 0.0116 | 0.0161 | 0.0126 | 1.00 |
| Se i | 0.5514 | 0.2030 | 0.4575 | 0.0078 | 0.0096 | 0.0122 | 0.0099 | 0.78 |
| Se i | 0.4552 | 0.6290 | 0.2184 | 0.0110 | 0.0117 | 0.0159 | 0.0129 | 1.02 |

| T (K) | Mean U of O | Mean U of Ti | Mean U of Mn | Mean U of Se |
| --- | --- | --- | --- | --- |
| 0 | 0.0034 | 0.0018 | 0.0028 | 0.0020 |
| 100 | 0.0046 | 0.0032 | 0.0057 | 0.0045 |
| 200 | 0.0069 | 0.0055 | 0.0104 | 0.0082 |
| 300 | 0.0094 | 0.0079 | 0.0153 | 0.0121 |
| 400 | 0.0122 | 0.0104 | 0.0203 | 0.0161 |
| 600 | 0.0177 | 0.0154 | 0.0302 | 0.0240 |
| 900 | 0.0263 | 0.0230 | 0.0452 | 0.0359 |

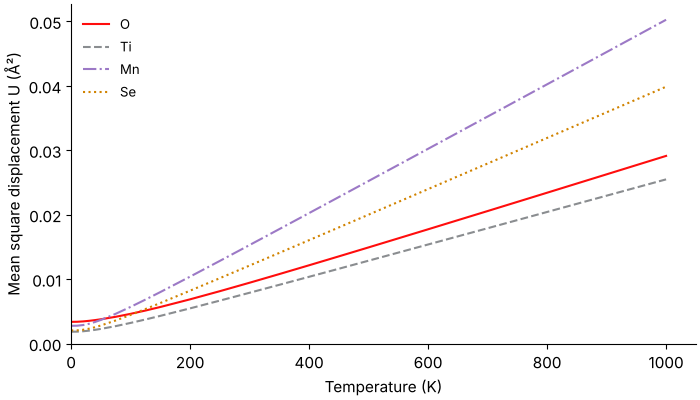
The harmonic mean square displacement along one direction in S9, averaged over directions and over each element's atoms. What remains at 0 K is zero-point motion.

#### The strongest X-ray line, worked through

For 0 3 1, d = 2.9602 Å, so 2θ = 30.17° and sin θ/λ = 0.1689 per Å. Each element's sum is over its atoms in the calculated cell of 36, and holds their phases and thermal factors.

| Element | f (electrons) | Sum, real part | Imaginary part |
| --- | --- | --- | --- |
| O | 6.15 | −1.823 | 0.000 |
| Ti | 17.02 | 3.436 | 0.000 |
| Mn | 20.08 | 2.501 | 0.000 |
| Se | 28.31 | 12.222 | 0.000 |

Adding f times each sum gives |F| = 443.4 electrons. The line's strength is |F|² times the number of equivalent reflections, 2, times the Lorentz and polarisation factor (1 + cos²2θ)/(sin²θ·cos θ) = 26.7. Neutrons have the same form without the factor 1 + cos²2θ.

#### Lines

From 2θ = 3.1° to 70°, 425 distinct reflections reach 1% of the strongest for X-rays or for neutrons. These are the 150 strongest. Reflections that overlap are listed apart.

| h k l | d (Å) | 2θ (°) | Equivalents | X-ray F (electrons) | X-ray strength (strongest = 100) | Neutron F (fm) | Neutron strength (strongest = 100) |
| --- | --- | --- | --- | --- | --- | --- | --- |
| 0 0 2 | 6.2911 | 14.07 | 2 | 69.3 | 11.9 | 7.3 | 1.8 |
| 0 2 −1 | 5.1314 | 17.27 | 2 | 9.6 | 0.1 | 18.1 | 7.5 |
| 0 2 0 | 4.9140 | 18.04 | 2 | 52.7 | 4.1 | 22.5 | 10.7 |
| 1 −1 1 | 4.6300 | 19.15 | 2 | 62.7 | 5.2 | 32.6 | 20.0 |
| 0 2 −2 | 4.6040 | 19.26 | 2 | 80.3 | 8.4 | 42.1 | 33.0 |
| −1 1 1 | 4.4341 | 20.01 | 2 | 49.5 | 3.0 | 19.2 | 6.4 |
| 0 1 −3 | 4.3612 | 20.35 | 2 | 69.2 | 5.6 | 41.9 | 29.3 |
| 1 0 −2 | 4.2353 | 20.96 | 2 | 128.2 | 18.0 | 40.1 | 25.4 |
| 0 0 3 | 4.1940 | 21.17 | 2 | 60.0 | 3.9 | 32.4 | 16.3 |
| 1 1 −2 | 4.0728 | 21.80 | 2 | 3.1 | 0.0 | 33.0 | 15.9 |
| 1 1 1 | 3.9446 | 22.52 | 2 | 73.4 | 5.1 | 32.8 | 14.8 |
| 1 0 2 | 3.8684 | 22.97 | 2 | 108.5 | 10.7 | 6.0 | 0.5 |
| 0 2 −3 | 3.8067 | 23.35 | 2 | 104.5 | 9.5 | 19.4 | 4.8 |
| −1 1 2 | 3.7289 | 23.84 | 2 | 12.5 | 0.1 | 23.8 | 7.0 |
| 1 2 −1 | 3.5557 | 25.02 | 2 | 49.3 | 1.8 | 29.0 | 9.4 |
| 1 −2 2 | 3.5166 | 25.31 | 2 | 156.1 | 18.0 | 13.7 | 2.1 |
| 0 1 3 | 3.4958 | 25.46 | 2 | 65.7 | 3.1 | 26.4 | 7.5 |
| −1 2 1 | 3.4740 | 25.62 | 2 | 145.6 | 15.3 | 6.4 | 0.4 |
| 1 1 −3 | 3.4458 | 25.84 | 2 | 45.2 | 1.4 | 68.7 | 49.8 |
| 0 3 −1 | 3.4327 | 25.94 | 2 | 60.5 | 2.6 | 62.7 | 41.1 |
| 1 2 0 | 3.4239 | 26.00 | 2 | 30.0 | 0.6 | 48.2 | 24.2 |
| 1 2 −2 | 3.4194 | 26.04 | 2 | 137.0 | 13.1 | 63.8 | 42.3 |
| 0 2 2 | 3.4064 | 26.14 | 2 | 26.8 | 0.5 | 65.5 | 44.3 |
| 0 3 −2 | 3.3484 | 26.60 | 2 | 115.9 | 8.9 | 52.0 | 27.0 |
| 0 0 4 | 3.1455 | 28.35 | 2 | 21.9 | 0.3 | 40.5 | 14.5 |
| 1 0 3 | 3.1438 | 28.37 | 2 | 72.1 | 3.0 | 48.6 | 20.9 |
| 0 2 −4 | 3.1087 | 28.69 | 2 | 349.1 | 69.0 | 14.5 | 1.8 |
| 1 −2 3 | 3.0792 | 28.97 | 2 | 172.5 | 16.5 | 13.5 | 1.5 |
| −1 1 3 | 3.0772 | 28.99 | 2 | 227.8 | 28.7 | 108.7 | 100.0 |
| −1 2 2 | 3.0318 | 29.44 | 2 | 167.0 | 14.9 | 17.1 | 2.4 |
| 1 −3 1 | 2.9900 | 29.86 | 2 | 32.3 | 0.5 | 32.5 | 8.5 |
| 0 3 1 | 2.9602 | 30.17 | 2 | 443.4 | 100.0 | 65.7 | 33.9 |
| 1 −3 2 | 2.8995 | 30.81 | 2 | 14.7 | 0.1 | 52.4 | 20.7 |
| 1 1 −4 | 2.8772 | 31.06 | 2 | 139.1 | 9.2 | 31.9 | 7.6 |
| 1 0 −4 | 2.8171 | 31.74 | 2 | 165.5 | 12.5 | 28.5 | 5.8 |
| 1 3 −1 | 2.7743 | 32.24 | 2 | 290.8 | 37.3 | 38.5 | 10.3 |
| 1 1 3 | 2.7725 | 32.26 | 2 | 156.8 | 10.8 | 55.5 | 21.3 |
| 1 3 −2 | 2.7579 | 32.44 | 2 | 148.7 | 9.6 | 30.9 | 6.5 |
| 1 −1 4 | 2.7209 | 32.89 | 2 | 73.6 | 2.3 | 60.8 | 24.7 |
| 1 2 2 | 2.7155 | 32.96 | 2 | 180.7 | 13.7 | 62.4 | 25.9 |
| 0 3 −4 | 2.7143 | 32.97 | 2 | 130.9 | 7.2 | 20.1 | 2.7 |
| 1 2 −4 | 2.7088 | 33.04 | 2 | 256.8 | 27.5 | 65.6 | 28.5 |
| 1 −3 3 | 2.6854 | 33.34 | 2 | 31.8 | 0.4 | 65.3 | 27.8 |
| 1 −2 4 | 2.6472 | 33.83 | 2 | 200.3 | 15.9 | 93.7 | 55.7 |
| 2 0 0 | 2.6345 | 34.00 | 2 | 223.4 | 19.6 | 71.9 | 32.5 |
| 2 0 −1 | 2.6274 | 34.10 | 2 | 143.9 | 8.1 | 70.4 | 31.0 |
| 2 −1 0 | 2.6121 | 34.30 | 2 | 135.8 | 7.1 | 62.8 | 24.3 |
| −1 2 3 | 2.6050 | 34.40 | 2 | 178.4 | 12.2 | 68.4 | 28.7 |
| 0 3 2 | 2.6020 | 34.44 | 2 | 146.9 | 8.2 | 15.6 | 1.5 |
| 1 0 4 | 2.5979 | 34.50 | 2 | 49.4 | 0.9 | 95.3 | 55.6 |
| 0 2 −5 | 2.5771 | 34.78 | 2 | 196.9 | 14.5 | 58.4 | 20.6 |
| 0 4 −2 | 2.5657 | 34.94 | 2 | 24.3 | 0.2 | 113.5 | 77.0 |
| −1 1 4 | 2.5655 | 34.95 | 2 | 53.2 | 1.0 | 61.1 | 22.3 |
| 2 −1 1 | 2.5520 | 35.14 | 2 | 363.5 | 48.3 | 83.5 | 41.2 |
| 2 0 −2 | 2.5136 | 35.69 | 2 | 55.5 | 1.1 | 47.7 | 13.1 |
| 2 1 0 | 2.4822 | 36.16 | 2 | 79.8 | 2.2 | 54.1 | 16.4 |
| 1 3 1 | 2.4640 | 36.43 | 2 | 65.6 | 1.5 | 40.9 | 9.2 |
| 0 4 0 | 2.4570 | 36.54 | 2 | 100.4 | 3.4 | 64.8 | 23.1 |
| −1 3 2 | 2.4516 | 36.62 | 2 | 85.4 | 2.4 | 49.5 | 13.4 |
| 2 1 −2 | 2.4490 | 36.67 | 2 | 123.9 | 5.1 | 61.5 | 20.7 |
| 2 −2 1 | 2.4122 | 37.25 | 2 | 142.5 | 6.5 | 2.3 | 0.0 |
| 1 −4 2 | 2.3720 | 37.90 | 2 | 107.6 | 3.6 | 58.5 | 17.6 |
| 2 1 1 | 2.3634 | 38.04 | 2 | 142.8 | 6.3 | 2.1 | 0.0 |
| 2 0 −3 | 2.3293 | 38.62 | 2 | 150.2 | 6.7 | 24.6 | 3.0 |
| 2 −2 2 | 2.3150 | 38.87 | 2 | 49.4 | 0.7 | 36.4 | 6.5 |
| 2 1 −3 | 2.3069 | 39.01 | 2 | 157.2 | 7.2 | 19.2 | 1.8 |
| 1 −1 5 | 2.2952 | 39.22 | 2 | 174.2 | 8.7 | 18.2 | 1.6 |
| 1 −2 5 | 2.2788 | 39.51 | 2 | 188.5 | 10.0 | 80.0 | 30.6 |
| 0 1 5 | 2.2783 | 39.52 | 2 | 217.4 | 13.3 | 22.2 | 2.4 |
| 2 2 −2 | 2.2593 | 39.87 | 2 | 1.6 | 0.0 | 46.9 | 10.3 |
| 1 4 −2 | 2.2466 | 40.10 | 2 | 104.7 | 3.0 | 50.7 | 12.0 |
| −1 2 4 | 2.2442 | 40.15 | 2 | 137.1 | 5.1 | 84.2 | 32.9 |
| 2 1 2 | 2.1906 | 41.18 | 2 | 217.2 | 12.1 | 15.8 | 1.1 |
| −1 1 5 | 2.1776 | 41.43 | 2 | 156.1 | 6.2 | 21.4 | 2.0 |
| 1 3 −5 | 2.1722 | 41.54 | 2 | 123.9 | 3.9 | 44.0 | 8.5 |
| 2 2 −3 | 2.1708 | 41.57 | 2 | 15.6 | 0.1 | 39.7 | 6.9 |
| 2 −3 0 | 2.1635 | 41.72 | 2 | 91.5 | 2.1 | 42.4 | 7.8 |
| 1 4 0 | 2.1447 | 42.10 | 2 | 37.9 | 0.4 | 41.8 | 7.5 |
| 2 −3 2 | 2.1284 | 42.43 | 2 | 53.3 | 0.7 | 50.1 | 10.5 |
| 2 1 −4 | 2.1238 | 42.53 | 2 | 310.1 | 23.0 | 16.4 | 1.1 |
| 0 4 2 | 2.0855 | 43.35 | 2 | 164.8 | 6.2 | 51.0 | 10.5 |
| 1 2 4 | 2.0565 | 44.00 | 2 | 5.4 | 0.0 | 43.2 | 7.4 |
| 1 2 −6 | 2.0516 | 44.11 | 2 | 192.7 | 8.2 | 62.7 | 15.4 |
| 0 5 −3 | 2.0305 | 44.59 | 2 | 195.4 | 8.2 | 2.1 | 0.0 |
| 2 3 −2 | 2.0170 | 44.90 | 2 | 91.9 | 1.8 | 40.1 | 6.1 |
| 2 1 3 | 1.9984 | 45.34 | 2 | 91.7 | 1.7 | 71.9 | 19.4 |
| 2 −2 4 | 1.9843 | 45.68 | 2 | 152.1 | 4.7 | 45.6 | 7.7 |
| 2 2 2 | 1.9723 | 45.98 | 2 | 218.3 | 9.6 | 48.4 | 8.6 |
| −2 3 2 | 1.9722 | 45.98 | 2 | 16.0 | 0.1 | 41.5 | 6.3 |
| 1 −1 6 | 1.9718 | 45.99 | 2 | 192.9 | 7.5 | 10.4 | 0.4 |
| 0 5 −4 | 1.9522 | 46.48 | 2 | 225.9 | 10.0 | 59.5 | 12.7 |
| 2 −4 1 | 1.9224 | 47.24 | 2 | 135.9 | 3.5 | 62.1 | 13.5 |
| 2 0 −5 | 1.9093 | 47.59 | 2 | 87.4 | 1.4 | 55.5 | 10.6 |
| 2 −4 0 | 1.8958 | 47.95 | 2 | 349.2 | 22.3 | 76.6 | 20.0 |
| 2 3 1 | 1.8655 | 48.78 | 2 | 284.0 | 14.2 | 56.9 | 10.7 |
| 0 5 1 | 1.8585 | 48.97 | 2 | 225.9 | 8.9 | 23.1 | 1.8 |
| 0 3 −7 | 1.8248 | 49.94 | 2 | 114.5 | 2.2 | 54.6 | 9.5 |
| 2 1 4 | 1.8106 | 50.36 | 2 | 162.0 | 4.3 | 55.8 | 9.8 |
| 1 1 −7 | 1.8068 | 50.47 | 2 | 188.7 | 5.8 | 71.1 | 15.8 |
| 2 −2 5 | 1.8060 | 50.50 | 2 | 223.2 | 8.1 | 58.3 | 10.6 |
| 1 5 −4 | 1.8048 | 50.53 | 2 | 100.4 | 1.6 | 48.7 | 7.4 |
| 1 5 0 | 1.7831 | 51.19 | 2 | 35.1 | 0.2 | 44.5 | 6.0 |
| 2 4 −2 | 1.7778 | 51.35 | 2 | 226.7 | 8.0 | 72.6 | 16.0 |
| 2 4 −3 | 1.7597 | 51.92 | 2 | 179.7 | 4.9 | 53.1 | 8.4 |
| −1 3 5 | 1.7288 | 52.92 | 2 | 217.9 | 6.9 | 39.8 | 4.6 |
| 1 5 −5 | 1.7234 | 53.10 | 2 | 219.4 | 7.0 | 6.8 | 0.1 |
| 0 4 −7 | 1.7184 | 53.26 | 2 | 138.3 | 2.8 | 53.3 | 8.1 |
| 0 6 −2 | 1.7163 | 53.33 | 2 | 105.2 | 1.6 | 69.1 | 13.6 |
| 0 6 −1 | 1.6909 | 54.20 | 2 | 26.8 | 0.1 | 54.9 | 8.4 |
| −1 4 4 | 1.6809 | 54.55 | 2 | 124.3 | 2.1 | 120.3 | 39.8 |
| 0 1 7 | 1.6807 | 54.56 | 2 | 165.5 | 3.7 | 62.5 | 10.7 |
| 3 −1 2 | 1.6787 | 54.63 | 2 | 56.6 | 0.4 | 49.5 | 6.7 |
| 2 −5 3 | 1.6577 | 55.38 | 2 | 204.3 | 5.5 | 54.2 | 7.9 |
| 0 2 −8 | 1.6492 | 55.69 | 2 | 18.0 | 0.0 | 49.9 | 6.6 |
| −3 1 3 | 1.6456 | 55.82 | 2 | 71.8 | 0.7 | 55.2 | 8.1 |
| −3 2 2 | 1.6437 | 55.89 | 2 | 173.3 | 3.9 | 74.5 | 14.7 |
| 0 6 0 | 1.6380 | 56.10 | 2 | 18.0 | 0.0 | 50.8 | 6.8 |
| 3 2 −1 | 1.6277 | 56.49 | 2 | 106.6 | 1.4 | 75.5 | 14.8 |
| 1 −4 7 | 1.6258 | 56.56 | 2 | 18.6 | 0.0 | 74.7 | 14.5 |
| 3 −3 1 | 1.6181 | 56.86 | 2 | 79.4 | 0.8 | 57.8 | 8.6 |
| 1 −6 0 | 1.6114 | 57.11 | 2 | 23.3 | 0.1 | 62.6 | 10.0 |
| 1 3 5 | 1.6098 | 57.18 | 2 | 161.6 | 3.2 | 68.3 | 11.9 |
| 1 2 6 | 1.6058 | 57.33 | 2 | 239.6 | 7.0 | 35.3 | 3.2 |
| −2 5 1 | 1.6039 | 57.40 | 2 | 133.5 | 2.2 | 55.5 | 7.8 |
| 0 5 3 | 1.6037 | 57.41 | 2 | 50.8 | 0.3 | 56.7 | 8.2 |
| 2 −5 4 | 1.6028 | 57.45 | 2 | 134.7 | 2.2 | 55.0 | 7.7 |
| 3 2 −3 | 1.5975 | 57.66 | 2 | 66.2 | 0.5 | 62.0 | 9.7 |
| 1 1 −8 | 1.5943 | 57.78 | 2 | 8.0 | 0.0 | 49.6 | 6.2 |
| 0 0 8 | 1.5728 | 58.65 | 2 | 142.2 | 2.3 | 76.6 | 14.4 |
| 3 0 3 | 1.5695 | 58.78 | 2 | 124.5 | 1.8 | 72.2 | 12.8 |
| 1 6 −1 | 1.5682 | 58.84 | 2 | 51.1 | 0.3 | 52.5 | 6.7 |
| 1 4 4 | 1.5664 | 58.91 | 2 | 142.1 | 2.3 | 54.2 | 7.2 |
| −3 1 4 | 1.5616 | 59.11 | 2 | 138.2 | 2.2 | 74.0 | 13.3 |
| 2 0 −7 | 1.5526 | 59.49 | 2 | 25.8 | 0.1 | 75.5 | 13.7 |
| −1 3 6 | 1.5505 | 59.58 | 2 | 22.9 | 0.1 | 55.4 | 7.3 |
| 2 4 2 | 1.5494 | 59.62 | 2 | 191.7 | 4.1 | 65.5 | 10.3 |
| 1 −2 8 | 1.5468 | 59.74 | 2 | 67.9 | 0.5 | 99.1 | 23.4 |
| 0 6 −6 | 1.5347 | 60.26 | 2 | 91.4 | 0.9 | 89.7 | 19.0 |
| 2 3 −7 | 1.5264 | 60.62 | 2 | 186.4 | 3.7 | 67.3 | 10.6 |
| 1 −1 8 | 1.5252 | 60.67 | 2 | 121.7 | 1.6 | 77.1 | 13.9 |
| 3 3 −1 | 1.5142 | 61.16 | 2 | 149.7 | 2.4 | 55.9 | 7.2 |
| 2 −6 2 | 1.4950 | 62.03 | 2 | 51.0 | 0.3 | 52.6 | 6.2 |
| 2 1 6 | 1.4871 | 62.39 | 2 | 174.0 | 3.0 | 108.9 | 26.6 |
| 1 6 −6 | 1.4624 | 63.57 | 2 | 94.8 | 0.9 | 80.1 | 14.0 |
| 1 −7 3 | 1.4456 | 64.40 | 2 | 204.1 | 3.9 | 53.3 | 6.1 |
| 3 0 −6 | 1.4118 | 66.14 | 2 | 130.5 | 1.5 | 55.8 | 6.4 |
| 3 3 2 | 1.3816 | 67.77 | 2 | 16.4 | 0.0 | 84.4 | 14.2 |
| −1 2 8 | 1.3740 | 68.20 | 2 | 110.2 | 1.0 | 103.4 | 21.1 |
| 3 3 −6 | 1.3576 | 69.14 | 2 | 140.3 | 1.6 | 102.7 | 20.4 |
| 0 5 −9 | 1.3471 | 69.76 | 2 | 3.8 | 0.0 | 65.3 | 8.2 |

### Limits

As a test, six supercells were drawn from the harmonic phonons' own distribution of displacements, with zero-point motion. This is the rms force that the harmonic constants miss in them, as a share of the whole, at the first of 100, 300 and 600 K where it passes 40%. The test's supercell is smaller than the phonons', and has harmonic constants of its own. A large share need not shift an element's mean frequency much.

| T (K) | All atoms of S9 | O | Ti | Mn | Se |
| --- | --- | --- | --- | --- | --- |
| 600 | 37% | 35% | 36% | 45% | 35% |

Texture, absorption, anomalous scattering and diffuse scattering are left out. The neutron pattern is the nuclei's alone, with no magnetic lines. For Mn in S9 45% of the rms force isn't harmonic at 600 K, so that element's motion is rough from there. No separate long-range electric term is added to the phonons, so the splitting of longitudinal from transverse optical modes is missing at Γ and rough near it. Fluorescence from Mn would raise the background at this wavelength (copper Kα₁).

DFT did not finish relaxing S9, so its peaks' angles, and their shifts in the learned potential's cell, are for a cell that isn't at DFT's minimum.

## Local structure and the atoms' vibrations of polymorph S9

The phonons here are calculated in the learned interatomic potential that was used for the structure search.

Total scattering and X-ray absorption fine structure see distances between atoms, blurred by vibration. Neighbours tend to move together, so the blur is less than their separate motions would give. For two atoms joined by the unit vector d, the mean square relative displacement is σ² = d·U₁·d + d·U₂·d − 2⟨(d·u₁)(d·u₂)⟩, where U is an atom's own mean square displacement and the last term is summed over all the phonons with their phases.

### Polymorph S9

The phonons are the learned potential's, from a supercell of 2160 atoms and a mesh of 12×6×6 wave vectors. Distances are those of its static structure, with no thermal expansion.

#### Near contacts

Each row is a set of contacts that symmetry makes equal, in the first shell of its two elements. Two elements are listed if their shortest distance is within 1.25 times the larger of their nearest-neighbour distances. A shell ends at the widest gap in their distances that begins within 1.35 times the shortest. σ² is in Å². The last column is the share of the two atoms' separate motion at 300 K that their moving together removes.

| Pair | Length (Å) | In the primitive cell | σ² at 20 K | σ² at 100 K | σ² at 200 K | σ² at 300 K | σ² at 450 K | σ² at 600 K | Correlation |
| --- | --- | --- | --- | --- | --- | --- | --- | --- | --- |
| Ti–O | 1.832 | 2 | 0.0025 | 0.0026 | 0.0029 | 0.0033 | 0.0042 | 0.0052 | 79% |
| Ti–O | 1.832 | 2 | 0.0024 | 0.0025 | 0.0027 | 0.0031 | 0.0039 | 0.0048 | 81% |
| Ti–O | 1.855 | 2 | 0.0025 | 0.0026 | 0.0028 | 0.0031 | 0.0039 | 0.0048 | 77% |
| Ti–O | 1.881 | 2 | 0.0028 | 0.0029 | 0.0033 | 0.0040 | 0.0052 | 0.0065 | 72% |
| Ti–O | 1.911 | 2 | 0.0028 | 0.0029 | 0.0033 | 0.0038 | 0.0050 | 0.0062 | 73% |
| Ti–O | 1.949 | 2 | 0.0031 | 0.0032 | 0.0037 | 0.0045 | 0.0059 | 0.0074 | 67% |
| Ti–O | 1.981 | 2 | 0.0036 | 0.0039 | 0.0047 | 0.0060 | 0.0081 | 0.0104 | 66% |
| Ti–O | 2.030 | 2 | 0.0038 | 0.0041 | 0.0051 | 0.0065 | 0.0089 | 0.0115 | 55% |
| Mn–O | 2.065 | 2 | 0.0032 | 0.0035 | 0.0043 | 0.0055 | 0.0074 | 0.0095 | 69% |
| Mn–O | 2.068 | 2 | 0.0031 | 0.0034 | 0.0043 | 0.0055 | 0.0074 | 0.0095 | 66% |
| Mn–O | 2.111 | 2 | 0.0036 | 0.0040 | 0.0052 | 0.0068 | 0.0094 | 0.0121 | 63% |
| Mn–O | 2.195 | 2 | 0.0046 | 0.0059 | 0.0087 | 0.0120 | 0.0172 | 0.0226 | 44% |
| Ti–Se | 2.590 | 2 | 0.0026 | 0.0030 | 0.0043 | 0.0059 | 0.0085 | 0.0112 | 68% |
| Ti–Se | 2.667 | 2 | 0.0024 | 0.0028 | 0.0041 | 0.0056 | 0.0080 | 0.0105 | 59% |
| Ti–Se | 2.775 | 2 | 0.0029 | 0.0038 | 0.0060 | 0.0084 | 0.0123 | 0.0162 | 51% |
| Ti–Se | 2.885 | 2 | 0.0040 | 0.0068 | 0.0120 | 0.0174 | 0.0258 | 0.0342 | 32% |
| Mn–Se | 2.548 | 2 | 0.0024 | 0.0027 | 0.0039 | 0.0054 | 0.0078 | 0.0102 | 72% |
| Mn–Se | 2.585 | 2 | 0.0027 | 0.0032 | 0.0049 | 0.0068 | 0.0099 | 0.0130 | 79% |
| Mn–Se | 2.608 | 2 | 0.0026 | 0.0031 | 0.0047 | 0.0065 | 0.0094 | 0.0124 | 69% |
| Mn–Se | 2.619 | 2 | 0.0030 | 0.0037 | 0.0057 | 0.0081 | 0.0118 | 0.0155 | 73% |
| Mn–Se | 2.650 | 2 | 0.0030 | 0.0038 | 0.0060 | 0.0084 | 0.0123 | 0.0163 | 71% |
| Mn–Se | 2.658 | 2 | 0.0032 | 0.0042 | 0.0067 | 0.0095 | 0.0140 | 0.0185 | 76% |
| Mn–Se | 2.669 | 2 | 0.0027 | 0.0033 | 0.0050 | 0.0070 | 0.0101 | 0.0133 | 67% |
| Mn–Se | 2.670 | 2 | 0.0032 | 0.0041 | 0.0066 | 0.0094 | 0.0138 | 0.0182 | 56% |
| Mn–Se | 2.682 | 2 | 0.0031 | 0.0039 | 0.0061 | 0.0086 | 0.0126 | 0.0166 | 66% |
| Mn–Se | 2.684 | 2 | 0.0031 | 0.0040 | 0.0063 | 0.0089 | 0.0130 | 0.0172 | 66% |
| Mn–Se | 2.685 | 2 | 0.0031 | 0.0039 | 0.0062 | 0.0088 | 0.0128 | 0.0169 | 66% |
| Mn–Se | 2.702 | 2 | 0.0033 | 0.0045 | 0.0073 | 0.0104 | 0.0153 | 0.0202 | 55% |
| Mn–Se | 2.737 | 2 | 0.0036 | 0.0047 | 0.0077 | 0.0111 | 0.0163 | 0.0216 | 54% |
| Mn–Se | 2.745 | 2 | 0.0035 | 0.0049 | 0.0080 | 0.0116 | 0.0170 | 0.0225 | 55% |
| Mn–Se | 2.750 | 2 | 0.0036 | 0.0051 | 0.0084 | 0.0121 | 0.0179 | 0.0237 | 49% |
| Mn–Se | 2.927 | 2 | 0.0051 | 0.0097 | 0.0178 | 0.0262 | 0.0389 | 0.0517 | 27% |
| Se–Se | 2.315 | 1 | 0.0014 | 0.0014 | 0.0017 | 0.0022 | 0.0030 | 0.0039 | 85% |
| Se–Se | 2.357 | 2 | 0.0016 | 0.0017 | 0.0022 | 0.0028 | 0.0040 | 0.0052 | 86% |
| Se–Se | 2.361 | 2 | 0.0016 | 0.0017 | 0.0022 | 0.0029 | 0.0041 | 0.0054 | 87% |
| Se–Se | 2.382 | 1 | 0.0016 | 0.0016 | 0.0021 | 0.0028 | 0.0039 | 0.0051 | 91% |
| Se–Se | 2.423 | 2 | 0.0019 | 0.0023 | 0.0033 | 0.0045 | 0.0065 | 0.0086 | 83% |

Where a shell is narrow, a measurement sees its thermal σ² and the static variance of its lengths added together. By kind, and split at any gap of over 0.2 Å, these are:

| Pair | Contacts in the primitive cell | Mean length (Å) | Static variance (Å²) | Thermal σ² at 20 K (Å²) | At 300 K | Range of lengths (Å) | Range of σ² at 300 K |
| --- | --- | --- | --- | --- | --- | --- | --- |
| Ti–O | 16 | 1.909 | 0.0046 | 0.0030 | 0.0043 | 1.832 to 2.030 | 0.0031 to 0.0065 |
| Mn–O | 8 | 2.110 | 0.0028 | 0.0036 | 0.0074 | 2.065 to 2.195 | 0.0055 to 0.0120 |
| Ti–Se | 8 | 2.729 | 0.0124 | 0.0030 | 0.0093 | 2.590 to 2.885 | 0.0056 to 0.0174 |
| Mn–Se | 32 | 2.682 | 0.0069 | 0.0032 | 0.0099 | 2.548 to 2.927 | 0.0054 to 0.0262 |
| Se–Se | 8 | 2.372 | 0.0012 | 0.0017 | 0.0032 | 2.315 to 2.423 | 0.0022 to 0.0045 |

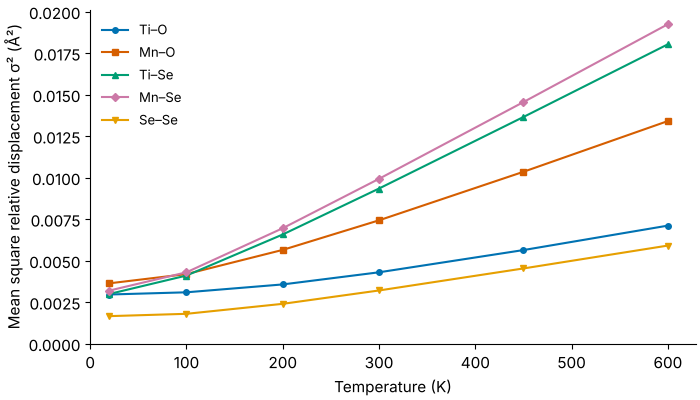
The mean σ² of each kind of near contact in S9. A stiff bond has a small value that rises slowly.

#### Pair distribution

Every pair within 13.5 Å adds a Gaussian of variance σ² at its distance. With ρᵢⱼ(r) the pairs of two elements per Å and per atom, each counted from both of its atoms, ρ the atoms per Å³ and w an element's weight, G(r) = Σ wᵢ·wⱼ·ρᵢⱼ(r)/(⟨w⟩²·r) − 4πr·ρ. Here ρ = 1/19.077. For X-rays w is taken as the atomic number, and for neutrons it is the natural element's scattering length in pymatgen's table. That length is negative for Mn and Ti, whose pairs with the other elements give negative peaks. At 300 K, in 1/Å²:

| r (Å) | X-rays | neutrons |
| --- | --- | --- |
| 1.20 | −0.79 | −0.79 |
| 1.30 | −0.86 | −0.86 |
| 1.40 | −0.92 | −0.92 |
| 1.50 | −0.99 | −0.99 |
| 1.60 | −1.05 | −1.05 |
| 1.70 | −1.10 | −1.24 |
| 1.80 | −0.81 | −3.20 |
| 1.90 | −0.68 | −4.32 |
| 2.00 | −0.86 | −3.73 |
| 2.10 | −1.01 | −3.32 |
| 2.20 | −1.26 | −2.10 |
| 2.30 | −0.16 | 1.64 |
| 2.40 | 0.41 | 3.03 |
| 2.50 | 0.00 | −1.72 |
| 2.60 | 1.65 | −6.36 |
| 2.70 | 1.73 | −7.18 |
| 2.80 | 0.44 | −3.22 |
| 2.90 | −0.47 | 0.72 |
| 3.00 | −0.95 | 2.38 |
| 3.10 | −0.99 | 2.27 |
| 3.20 | −1.05 | 1.67 |
| 3.30 | −0.92 | 2.00 |
| 3.40 | −0.37 | 3.16 |
| 3.50 | 0.59 | 4.24 |
| 3.60 | 1.54 | 4.74 |
| 3.70 | 1.96 | 4.20 |
| 3.80 | 1.91 | 2.77 |
| 3.90 | 1.45 | 0.76 |
| 4.00 | 0.82 | −0.93 |
| 4.10 | 0.52 | −1.45 |
| 4.20 | 0.13 | −1.90 |
| 4.30 | −0.50 | −2.63 |
| 4.40 | −0.83 | −2.87 |
| 4.50 | −0.64 | −2.47 |
| 4.60 | −0.46 | −2.27 |
| 4.70 | −0.47 | −1.92 |
| 4.80 | −0.64 | −1.35 |
| 4.90 | −0.88 | −0.73 |
| 5.00 | −0.92 | −0.56 |
| 5.10 | −0.74 | −0.35 |
| 5.20 | −0.34 | 0.96 |
| 5.30 | 0.03 | 2.60 |
| 5.40 | −0.20 | 2.45 |
| 5.50 | −0.52 | 1.67 |
| 5.60 | −0.41 | 1.52 |
| 5.70 | 0.05 | 1.74 |
| 5.80 | 0.52 | 2.00 |
| 5.90 | 0.76 | 1.54 |
| 6.00 | 0.79 | −0.06 |
| 6.10 | 0.69 | −1.85 |
| 6.20 | 0.49 | −2.32 |
| 6.30 | 0.33 | −1.21 |
| 6.40 | 0.26 | 0.22 |
| 6.50 | 0.16 | 0.72 |
| 6.60 | 0.00 | 0.62 |
| 6.70 | −0.01 | 0.64 |
| 6.80 | 0.21 | 0.99 |
| 6.90 | 0.47 | 1.13 |
| 7.00 | 0.38 | 0.49 |
| 7.10 | −0.07 | −0.72 |
| 7.20 | −0.43 | −2.00 |
| 7.30 | −0.45 | −2.90 |
| 7.40 | −0.21 | −2.80 |
| 7.50 | −0.03 | −2.10 |
| 7.60 | −0.18 | −1.77 |
| 7.70 | −0.45 | −1.74 |
| 7.80 | −0.62 | −1.32 |
| 7.90 | −0.63 | −0.29 |
| 8.00 | −0.37 | 1.16 |

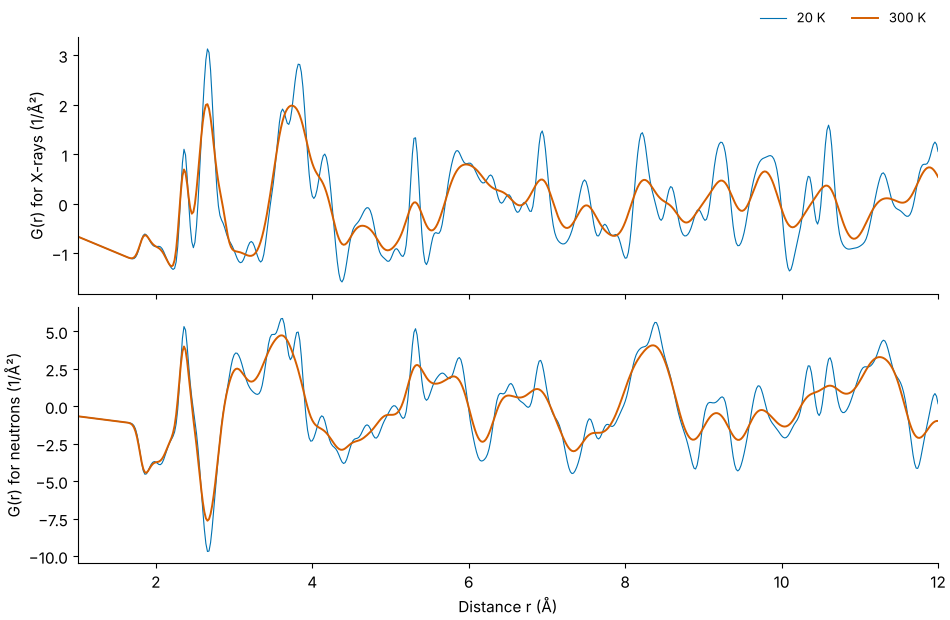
The reduced pair distribution function of S9 at 20 and 300 K, weighted for X-rays and for neutrons. The peaks' widths come from harmonic vibration alone, with no instrument's blur.

#### Kinetic energies and isotopes

An atom's kinetic energy K is half of its share of every mode's energy, and its mean force constant is its mass times its mean square angular frequency. K exceeds the classical 3kT/2 by an amount that, when hot, goes as the force constant over the mass, so among one element's sites the stiffest draws the heavy isotopes most. Modes too soft to count elsewhere are given their classical energy here. For a nominal isotope one unit heavier than the element's mean mass m, whether or not it has one, ln β = (K/kT − 3/2)/(m + 1), to first order in the mass. For the first site below at 300 K that is (52.501/25.852 − 1.5)/(16.00 + 1) = 31.23×10⁻³. Between two phases at equilibrium the difference of their 1000 ln β is the vibrational part of the fractionation, per thousand. In the heaviest elements the nucleus's size matters more.

| Element | Atoms | Nearest neighbour (Å) | K at 20 K (meV) | K at 300 K | K at 600 K | Force constant (N/m) | 1000 ln β at 300 K | At 600 K |
| --- | --- | --- | --- | --- | --- | --- | --- | --- |
| O | 2 | 1.881 | 38.994 | 52.501 | 84.964 | 193 | 31.23 | 8.43 |
| O | 2 | 1.832 | 37.727 | 51.759 | 84.548 | 182 | 29.54 | 7.96 |
| O | 2 | 1.832 | 39.813 | 53.398 | 85.508 | 208 | 33.27 | 9.05 |
| O | 2 | 1.855 | 40.936 | 54.077 | 85.890 | 218 | 34.81 | 9.48 |
| Ti | 2 | 1.832 | 28.327 | 47.213 | 82.058 | 350 | 6.68 | 1.78 |
| Ti | 2 | 1.832 | 27.084 | 46.572 | 81.700 | 322 | 6.17 | 1.64 |
| Mn | 2 | 2.065 | 14.162 | 40.797 | 78.581 | 90 | 1.40 | 0.35 |
| Mn | 2 | 2.195 | 13.040 | 40.469 | 78.411 | 75 | 1.17 | 0.30 |
| Mn | 2 | 2.111 | 13.435 | 40.589 | 78.473 | 80 | 1.25 | 0.32 |
| Mn | 2 | 2.068 | 14.402 | 41.003 | 78.689 | 99 | 1.54 | 0.39 |
| Se | 2 | 2.315 | 15.541 | 41.325 | 78.854 | 164 | 1.23 | 0.31 |
| Se | 2 | 2.357 | 12.710 | 40.530 | 78.444 | 112 | 0.85 | 0.21 |
| Se | 2 | 2.423 | 13.719 | 40.653 | 78.505 | 119 | 0.91 | 0.23 |
| Se | 2 | 2.357 | 14.823 | 41.171 | 78.773 | 153 | 1.16 | 0.29 |
| Se | 2 | 2.382 | 12.127 | 40.462 | 78.411 | 108 | 0.81 | 0.21 |
| Se | 2 | 2.423 | 12.623 | 40.408 | 78.380 | 104 | 0.79 | 0.20 |
| Se | 2 | 2.548 | 13.143 | 40.479 | 78.417 | 108 | 0.82 | 0.21 |
| Se | 2 | 2.361 | 13.117 | 40.638 | 78.499 | 119 | 0.90 | 0.23 |

### Limits

As a test, six supercells were drawn from the harmonic phonons' own distribution of displacements, with zero-point motion. This is the rms force that the harmonic constants miss in them, as a share of the whole, at the first of 100, 300 and 600 K where it passes 40%. The test's supercell is smaller than the phonons', and has harmonic constants of its own. A large share need not shift an element's mean frequency much.

| T (K) | All atoms of S9 | O | Ti | Mn | Se |
| --- | --- | --- | --- | --- | --- |
| 600 | 37% | 35% | 36% | 45% | 35% |

The motion is harmonic, so the peaks are symmetric. These values have no error bar of their own. The potential has no spins, so magnetic order, its heat capacity and its coupling to the lattice are left out. For Mn in S9 45% of the rms force isn't harmonic at 600 K, so that element's motion is rough from there. No separate long-range electric term is added to the phonons, so the splitting of longitudinal from transverse optical modes is missing at Γ and rough near it.
